# Simulated properties of CeV3SbF20, polymorph S155

The nominal charges in CeV3SbF20 are Ce +3, V +4, Sb +5 and F -1. A structure search gave the polymorphs and their orderings their names. “The learned potential” is the interatomic potential of that search. These logs supplement a report on the compound, whose other calculations supply the inputs that aren't derived here.

S155, an ordered state, as partly relaxed in r²SCAN+rVV10 with no U, in fractional coordinates:
P1; a 5.333, b 10.456, c 12.730, α 90.1, β 101.6, γ 90.2
Ce 0.704 0.155 0.590
Ce 0.297 0.655 0.413
V 0.470 0.952 0.771
V 0.532 0.452 0.232
V 0.325 0.966 0.312
V 0.679 0.468 0.690
V 0.919 0.782 0.639
V 0.082 0.280 0.362
Sb 0.840 0.878 0.053
Sb 0.164 0.380 0.949
F 0.572 0.816 0.115
F 0.267 0.549 0.936
F 0.086 0.183 0.646
F 0.915 0.678 0.353
F 0.435 0.047 0.212
F 0.558 0.551 0.785
F 0.658 0.741 0.521
F 0.350 0.240 0.478
F 0.431 0.320 0.886
F 0.936 0.709 0.033
F 0.608 0.490 0.375
F 0.395 0.991 0.627
F 0.061 0.211 0.964
F 0.104 0.935 0.987
F 0.694 0.558 0.172
F 0.745 0.060 0.772
F 0.859 0.400 0.599
F 0.142 0.898 0.402
F 0.395 0.371 0.093
F 0.600 0.875 0.910
F 0.326 0.315 0.273
F 0.198 0.829 0.757
F 0.899 0.437 0.014
F 0.743 0.047 0.070
F 0.801 0.329 0.246
F 0.293 0.060 0.823
F 0.443 0.527 0.576
F 0.565 0.025 0.425
F 0.091 0.112 0.311
F 0.914 0.613 0.691
F 0.259 0.560 0.232
F 0.670 0.814 0.728
F 0.888 0.946 0.598
F 0.113 0.445 0.406
F 0.166 0.736 0.566
F 0.839 0.233 0.437
F 0.060 0.882 0.198
F 0.942 0.388 0.804
F 0.520 0.311 0.687
F 0.484 0.810 0.316
Ce has 8 F at 2.04–2.50 Å; V has 6 F at 1.68–2.01 Å; Sb has 6 F at 1.87–2.00 Å.
By those neighbours, no two Ce share an anion; the V polyhedra share corners with one another and form chains; no two Sb share an anion. All the bonds between cations and anions together form a three-dimensional network.

A calculation below may use another cell or other axes, or relax the structure again.

## Thermal expansion and heat capacity of polymorph S155

The phonons here are calculated in the learned interatomic potential that was used for the structure search.

A harmonic crystal doesn't expand. A real one does because its frequencies change with strain, so that straining it can lower the phonons' free energy at the cost of some elastic energy. Two routes are taken. The first expands to first order about the static structure, which gives every direction. The second finds the least of the free energy over several volumes, which also gives the bulk modulus against temperature, but it keeps the static shape of the cell at each volume. Neither includes the change of frequency that the phonons' own amplitudes bring.

### Polymorph S155

The structure (P1, 50 atoms) was taken from DFT and relaxed again in the learned potential, since phonons need a structure at rest in the forces that are used. Its volume went from 13.906 to 14.179 Å³ per atom, a change of 2.0%, and the furthest that an atom moved within the cell was 0.364 Å. The conventional cell is then a = 5.496, b = 10.367 and c = 12.773 Å, with α = 90.0°, β = 103.1° and γ = 90.0°.

The force constants come from moving each of the 50 atoms of the primitive cell by ±0.02 Å along three axes, in a supercell of 400 atoms whose shortest repeat is 18.2 Å. On a mesh of 12×6×4 wave vectors, which avoids Γ, the frequencies reach 25.48 THz and average 9.41 THz. As interpolated, the lowest is imaginary, at 0.03i THz, and the 0.01% of the modes that are imaginary or under 0.1 THz are left out of every sum.

The mesh's modes are spread as follows, per atom of the crystal. Each mode is divided among the elements by their shares of its kinetic energy.

| Frequency (THz) | All | F | V | Sb | Ce |
| --- | --- | --- | --- | --- | --- |
| 0.00 to 0.85 | 0.0288 | 0.0164 | 0.0040 | 0.0053 | 0.0030 |
| 0.85 to 1.70 | 0.1442 | 0.0926 | 0.0122 | 0.0289 | 0.0104 |
| 1.70 to 2.55 | 0.1718 | 0.1252 | 0.0150 | 0.0168 | 0.0149 |
| 2.55 to 3.40 | 0.1646 | 0.1221 | 0.0186 | 0.0050 | 0.0190 |
| 3.40 to 4.25 | 0.2176 | 0.1788 | 0.0186 | 0.0031 | 0.0172 |
| 4.25 to 5.10 | 0.2060 | 0.1669 | 0.0186 | 0.0026 | 0.0178 |
| 5.10 to 5.95 | 0.1389 | 0.1160 | 0.0141 | 0.0007 | 0.0080 |
| 5.95 to 6.79 | 0.1628 | 0.1424 | 0.0132 | 0.0008 | 0.0064 |
| 6.79 to 7.64 | 0.1914 | 0.1654 | 0.0143 | 0.0062 | 0.0054 |
| 7.64 to 8.49 | 0.1800 | 0.1487 | 0.0168 | 0.0116 | 0.0029 |
| 8.49 to 9.34 | 0.2319 | 0.2019 | 0.0199 | 0.0076 | 0.0026 |
| 9.34 to 10.19 | 0.1217 | 0.0996 | 0.0162 | 0.0033 | 0.0025 |
| 10.19 to 11.04 | 0.0806 | 0.0593 | 0.0153 | 0.0047 | 0.0012 |
| 11.04 to 11.89 | 0.1197 | 0.0863 | 0.0303 | 0.0014 | 0.0017 |
| 11.89 to 12.74 | 0.0400 | 0.0278 | 0.0111 | 0.0007 | 0.0004 |
| 12.74 to 13.59 | 0.0206 | 0.0161 | 0.0043 | 0.0000 | 0.0001 |
| 13.59 to 14.44 | 0.0253 | 0.0208 | 0.0043 | 0.0000 | 0.0001 |
| 14.44 to 15.29 | 0.0792 | 0.0658 | 0.0126 | 0.0003 | 0.0004 |
| 15.29 to 16.14 | 0.1150 | 0.0876 | 0.0263 | 0.0005 | 0.0005 |
| 16.14 to 16.99 | 0.0906 | 0.0734 | 0.0157 | 0.0008 | 0.0007 |
| 16.99 to 17.84 | 0.0633 | 0.0498 | 0.0111 | 0.0005 | 0.0019 |
| 17.84 to 18.69 | 0.0333 | 0.0278 | 0.0041 | 0.0002 | 0.0013 |
| 18.69 to 19.53 | 0.0975 | 0.0895 | 0.0066 | 0.0005 | 0.0009 |
| 19.53 to 20.38 | 0.0733 | 0.0620 | 0.0102 | 0.0005 | 0.0007 |
| 20.38 to 21.23 | 0.0419 | 0.0410 | 0.0009 | 0.0001 | 0.0000 |
| 21.23 to 22.08 | 0.0511 | 0.0397 | 0.0002 | 0.0112 | 0.0000 |
| 22.08 to 22.93 | 0.0289 | 0.0223 | 0.0002 | 0.0064 | 0.0000 |
| 23.78 to 24.63 | 0.0400 | 0.0267 | 0.0131 | 0.0001 | 0.0000 |
| 24.63 to 25.48 | 0.0400 | 0.0280 | 0.0119 | 0.0001 | 0.0000 |

#### Heat capacity and entropy

With x = hν/kT, a mode adds k·x²eˣ/(eˣ − 1)² to the heat capacity, k[x/(eˣ − 1) − ln(1 − e⁻ˣ)] to the entropy, and hν/2 + kT ln(1 − e⁻ˣ) to the free energy. These are averaged over the mesh, and given per atom. The mean square frequency is 128.02 THz², which corresponds to a Debye temperature of (h/k)·√(5⟨ν²⟩/3) = 701 K.

| T (K) | Free energy (meV) | Energy (meV) | Entropy (k) | Cv (k) | Cv (J/(g K)) |
| --- | --- | --- | --- | --- | --- |
| 0 | 58.36 | 58.36 | 0.0000 | 0.0000 | 0.0000 |
| 30 | 58.25 | 58.59 | 0.1321 | 0.2597 | 0.0679 |
| 40 | 58.10 | 58.88 | 0.2259 | 0.4003 | 0.1047 |
| 50 | 57.86 | 59.28 | 0.3306 | 0.5434 | 0.1421 |
| 75 | 56.84 | 60.83 | 0.6174 | 0.8896 | 0.2327 |
| 100 | 55.19 | 63.08 | 0.9163 | 1.1950 | 0.3126 |
| 125 | 52.90 | 65.94 | 1.2115 | 1.4528 | 0.3800 |
| 150 | 49.98 | 69.31 | 1.4960 | 1.6687 | 0.4365 |
| 200 | 42.37 | 77.26 | 2.0246 | 2.0028 | 0.5239 |
| 250 | 32.61 | 86.43 | 2.4984 | 2.2399 | 0.5859 |
| 300 | 20.91 | 96.47 | 2.9227 | 2.4093 | 0.6302 |
| 350 | 7.49 | 107.13 | 3.3037 | 2.5319 | 0.6623 |
| 400 | −7.50 | 118.24 | 3.6480 | 2.6221 | 0.6859 |
| 450 | −23.91 | 129.69 | 3.9610 | 2.6897 | 0.7036 |
| 500 | −41.60 | 141.40 | 4.2471 | 2.7414 | 0.7171 |
| 600 | −80.44 | 165.36 | 4.7538 | 2.8133 | 0.7359 |
| 700 | −123.33 | 189.81 | 5.1912 | 2.8595 | 0.7479 |
| 800 | −169.75 | 214.59 | 5.5752 | 2.8906 | 0.7561 |
| 900 | −219.30 | 239.60 | 5.9170 | 2.9125 | 0.7618 |
| 1000 | −271.63 | 264.77 | 6.2247 | 2.9285 | 0.7660 |

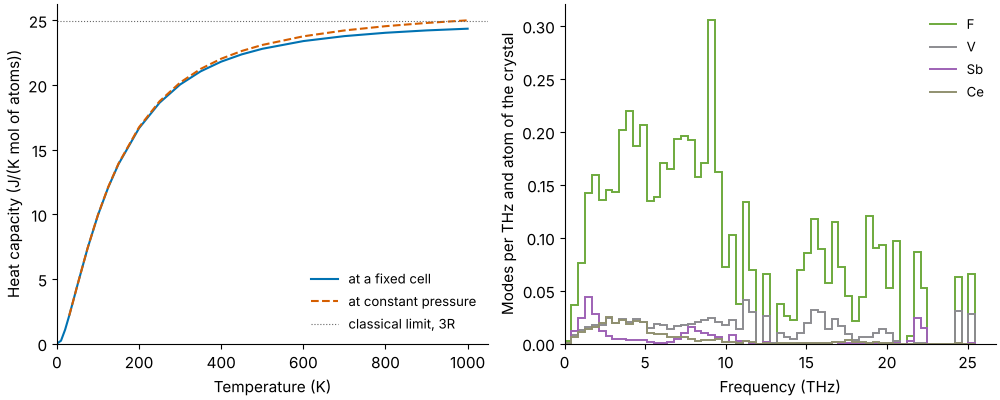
The lattice's heat capacity in S155 (left), and the density of the phonons from which it comes, divided among the elements by their shares of each mode's kinetic energy (right).

#### Stiffness

The cell was strained by ±0.6% in each of the six Voigt directions, with shears as engineering strains, and its atoms were relaxed each time. x, y and z are the Cartesian axes in which the conventional cell's unit vectors are a = (−1.000, 0.000, 0.000), b = (0.000, 1.000, −0.001), c = (0.226, −0.001, −0.974). Stresses are in GPa, and positive in tension.

| Strain | xx | yy | zz | yz | xz | xy | Energy (meV/atom) | Largest shift (Å) |
| --- | --- | --- | --- | --- | --- | --- | --- | --- |
| +xx | 0.277 | 0.121 | 0.192 | 0.000 | 0.047 | 0.000 | 0.077 | 0.019 |
| −xx | −0.287 | −0.128 | −0.199 | 0.000 | −0.049 | 0.000 | 0.079 | 0.018 |
| +yy | 0.122 | 0.360 | 0.067 | 0.000 | 0.006 | 0.000 | 0.097 | 0.041 |
| −yy | −0.127 | −0.390 | −0.072 | 0.000 | −0.006 | 0.000 | 0.102 | 0.039 |
| +zz | 0.191 | 0.067 | 0.426 | 0.000 | 0.100 | 0.000 | 0.116 | 0.037 |
| −zz | −0.201 | −0.074 | −0.438 | 0.000 | −0.100 | 0.000 | 0.118 | 0.037 |
| +yz | 0.000 | −0.001 | 0.001 | 0.029 | 0.000 | −0.018 | 0.010 | 0.035 |
| −yz | 0.000 | 0.000 | 0.000 | −0.029 | 0.000 | 0.018 | 0.010 | 0.035 |
| +xz | 0.047 | 0.003 | 0.099 | 0.000 | 0.125 | 0.000 | 0.036 | 0.018 |
| −xz | −0.049 | −0.009 | −0.101 | 0.000 | −0.120 | 0.000 | 0.035 | 0.019 |
| +xy | −0.001 | −0.001 | −0.001 | −0.018 | 0.000 | 0.138 | 0.039 | 0.010 |
| −xy | −0.001 | −0.001 | −0.001 | 0.018 | 0.000 | −0.138 | 0.039 | 0.010 |

Each column of the stiffness is the difference between two such stresses over 0.012. So C₁₁ = (0.277 − (−0.287))/0.012 = 47.0 GPa. Making the matrix symmetric and giving it the relaxed structure's symmetry changes no entry by more than 0.1 GPa.

| C (GPa) | xx | yy | zz | yz | xz | xy |
| --- | --- | --- | --- | --- | --- | --- |
| xx | 47.0 | 20.8 | 32.6 | 0.0 | 8.0 | 0.0 |
| yy | 20.8 | 62.5 | 11.7 | 0.0 | 1.0 | 0.0 |
| zz | 32.6 | 11.7 | 72.0 | 0.0 | 16.7 | 0.0 |
| yz | 0.0 | 0.0 | 0.0 | 4.9 | 0.0 | −2.9 |
| xz | 8.0 | 1.0 | 16.7 | 0.0 | 20.4 | 0.0 |
| xy | 0.0 | 0.0 | 0.0 | −2.9 | 0.0 | 23.0 |

Its least eigenvalue is 4.4 GPa, so it resists every strain. Its inverse is the compliance S, and one over the sum of S's upper left nine entries is the static bulk modulus under even pressure, 31.0 GPa.

#### Grüneisen parameters

The force constants were calculated again in each of the twelve strained cells. A mode with eigenvector e and angular frequency ω then has γᵢ = −⟨e|∂D/∂εᵢ|e⟩/(2ω²) = −∂ln ω/∂εᵢ, where D is the dynamical matrix, and its volume parameter is the mean of γ along x, y and z. The optical modes at Γ are these. Each tensor is given the relaxed structure's symmetry, since a supercell can have less. Modes within 0.005 THz share their mean. No separate long-range electric term is added to the phonons, so the splitting of longitudinal from transverse optical modes is missing at Γ and rough near it.

| Mode | THz | Mostly | γ xx | γ yy | γ zz | γ volume |
| --- | --- | --- | --- | --- | --- | --- |
| 4 | 1.05 | F 76% | −3.46 | −1.23 | −5.48 | −3.39 |
| 5 | 1.21 | F 64% | −0.01 | −0.48 | −0.72 | −0.40 |
| 6 | 1.26 | F 86% | −5.99 | −2.98 | −8.39 | −5.79 |
| 7 | 1.34 | F 66% | −2.65 | 1.28 | −0.24 | −0.54 |
| 8 | 1.49 | F 68% | −0.84 | −0.99 | −1.96 | −1.26 |
| 9 | 1.51 | F 77% | 1.32 | 1.78 | 2.01 | 1.70 |
| 10 | 1.59 | F 66% | −1.37 | 2.06 | −0.04 | 0.22 |
| 11 | 1.72 | F 57% | −0.06 | 0.56 | 1.40 | 0.63 |
| 12 | 1.83 | F 62% | 0.11 | 3.41 | −0.69 | 0.94 |
| 13 | 1.93 | F 76% | 1.90 | 0.63 | 0.27 | 0.93 |
| 14 | 2.10 | F 65% | 0.00 | 1.43 | 1.91 | 1.11 |
| 15 | 2.25 | F 95% | 2.15 | 3.98 | 1.04 | 2.39 |
| 16 | 2.29 | F 80% | −0.75 | 0.07 | 0.52 | −0.06 |
| 17 | 2.42 | F 64% | 0.07 | 1.46 | 0.98 | 0.84 |
| 18 | 2.58 | F 80% | 1.33 | 0.36 | −0.86 | 0.28 |
| 19 | 2.62 | F 72% | −0.75 | −0.42 | 0.46 | −0.23 |
| 20 | 2.64 | F 88% | −0.03 | 0.19 | 0.19 | 0.12 |
| 21 | 2.79 | F 70% | 1.07 | 2.05 | 1.53 | 1.55 |
| 22 | 2.94 | F 84% | −0.76 | 0.36 | 1.16 | 0.25 |
| 23 | 3.07 | F 82% | −0.38 | 0.06 | 0.03 | −0.09 |
| 24 | 3.08 | F 61% | 0.69 | 1.92 | 1.70 | 1.44 |
| 25 | 3.33 | F 70% | −0.29 | 0.78 | 0.04 | 0.18 |
| 26 | 3.35 | F 88% | 0.43 | 1.50 | 1.03 | 0.99 |
| 27 | 3.46 | F 67% | 0.08 | 0.48 | 1.17 | 0.58 |
| 28 | 3.53 | F 82% | −0.82 | 0.16 | 1.15 | 0.16 |
| 29 | 3.62 | F 89% | 0.48 | 0.41 | 0.53 | 0.47 |
| 30 | 3.68 | F 88% | 0.59 | 0.13 | 0.73 | 0.48 |
| 31 | 3.72 | F 62% | 0.38 | 0.99 | 0.57 | 0.65 |
| 32 | 3.73 | F 86% | 0.12 | 0.50 | 0.53 | 0.38 |
| 33 | 3.82 | F 91% | 0.38 | 0.85 | 0.96 | 0.73 |
| 34 | 3.89 | F 87% | −0.22 | 0.36 | 0.70 | 0.28 |
| 35 | 4.12 | F 78% | 0.50 | 0.07 | 0.88 | 0.48 |
| 36 | 4.29 | F 68% | 0.08 | 3.26 | 0.63 | 1.32 |
| 37 | 4.29 | F 64% | 0.08 | 3.26 | 0.63 | 1.32 |
| 38 | 4.35 | F 85% | −0.43 | 0.15 | 0.63 | 0.12 |
| 39 | 4.40 | F 84% | −0.09 | 2.36 | 0.27 | 0.85 |
| 40 | 4.42 | F 84% | −0.34 | 1.28 | 0.31 | 0.42 |
| 41 | 4.63 | F 75% | 0.88 | 0.26 | 1.06 | 0.73 |
| 42 | 4.65 | F 87% | 0.43 | 0.85 | 0.82 | 0.70 |
| 43 | 4.73 | F 75% | 0.82 | 1.64 | 0.74 | 1.07 |
| 44 | 4.92 | F 81% | 1.01 | 0.65 | 0.47 | 0.71 |
| 45 | 4.92 | F 89% | 0.36 | 0.11 | 0.40 | 0.29 |
| 46 | 4.95 | F 91% | 0.45 | 1.68 | 0.92 | 1.02 |
| 47 | 5.00 | F 83% | 0.11 | 1.18 | 0.52 | 0.60 |
| 48 | 5.17 | F 91% | 0.59 | 1.37 | 0.81 | 0.93 |
| 49 | 5.30 | F 89% | 0.50 | 0.65 | 0.07 | 0.41 |
| 50 | 5.39 | F 92% | 0.92 | 0.77 | 0.70 | 0.79 |
| 51 | 5.47 | F 82% | 0.58 | 0.96 | 0.68 | 0.74 |
| 52 | 5.60 | F 90% | 0.64 | −0.03 | 0.86 | 0.49 |
| 53 | 5.95 | F 80% | 0.24 | −0.34 | 0.27 | 0.06 |
| 54 | 5.98 | F 79% | 0.60 | 0.59 | 0.29 | 0.49 |
| 55 | 6.13 | F 90% | 0.58 | 0.06 | 0.60 | 0.41 |
| 56 | 6.26 | F 86% | 0.51 | 0.51 | 0.76 | 0.59 |
| 57 | 6.28 | F 89% | 0.56 | 0.55 | 0.11 | 0.40 |
| 58 | 6.37 | F 76% | 0.75 | 0.49 | 0.58 | 0.61 |
| 59 | 6.49 | F 88% | 0.50 | 0.57 | 0.65 | 0.57 |
| 60 | 6.59 | F 89% | 0.39 | 0.94 | 0.23 | 0.52 |
| 61 | 6.61 | F 84% | 0.34 | 0.77 | 0.46 | 0.52 |
| 62 | 6.78 | F 89% | 0.52 | 0.11 | −0.20 | 0.14 |
| 63 | 6.86 | F 91% | 0.35 | 0.55 | 0.49 | 0.46 |
| 64 | 6.88 | F 90% | 0.46 | 0.51 | 0.57 | 0.52 |
| 65 | 6.98 | F 85% | 0.43 | 0.38 | 0.24 | 0.35 |
| 66 | 7.06 | F 81% | 0.45 | 0.70 | 0.31 | 0.48 |
| 67 | 7.24 | F 91% | 0.31 | 0.26 | 0.06 | 0.21 |
| 68 | 7.30 | F 89% | 0.65 | 0.80 | 0.16 | 0.54 |
| 69 | 7.48 | F 88% | 0.28 | 0.57 | 0.39 | 0.41 |
| 70 | 7.51 | F 86% | 0.38 | 0.50 | 0.42 | 0.43 |
| 71 | 7.59 | F 93% | 0.37 | 0.92 | 0.63 | 0.64 |
| 72 | 7.63 | F 81% | 0.08 | 0.51 | 0.39 | 0.33 |
| 73 | 7.85 | F 78% | 0.24 | 0.33 | 0.41 | 0.33 |
| 74 | 7.92 | F 88% | 0.34 | 0.58 | 0.51 | 0.48 |
| 75 | 8.04 | F 74% | 0.20 | 0.38 | 0.17 | 0.25 |
| 76 | 8.08 | F 80% | 0.26 | 0.36 | 0.42 | 0.35 |
| 77 | 8.18 | F 79% | 0.13 | 0.14 | 0.32 | 0.20 |
| 78 | 8.23 | F 84% | 0.27 | 0.17 | 0.21 | 0.22 |
| 79 | 8.37 | F 86% | 0.09 | 0.29 | 0.16 | 0.18 |
| 80 | 8.44 | F 67% | 0.16 | 0.94 | −0.14 | 0.32 |
| 81 | 8.47 | F 82% | 0.12 | 0.27 | 0.12 | 0.17 |
| 82 | 8.53 | F 81% | 0.00 | 0.41 | 0.41 | 0.27 |
| 83 | 8.75 | F 92% | −0.01 | 0.16 | 0.35 | 0.17 |
| 84 | 8.77 | F 82% | 0.15 | 0.54 | 0.12 | 0.27 |
| 85 | 8.95 | F 90% | 0.20 | 0.24 | 0.06 | 0.17 |
| 86 | 8.98 | F 90% | 0.29 | 0.73 | 0.28 | 0.43 |
| 87 | 9.03 | F 94% | 0.22 | 0.37 | 0.13 | 0.24 |
| 88 | 9.08 | F 98% | 0.16 | 0.37 | 0.05 | 0.20 |
| 89 | 9.11 | F 93% | 0.05 | 0.61 | 0.23 | 0.30 |
| 90 | 9.12 | F 90% | 0.23 | 0.64 | 0.30 | 0.39 |
| 91 | 9.22 | F 79% | 0.23 | 0.48 | 0.21 | 0.31 |
| 92 | 9.37 | F 83% | 0.45 | 1.04 | 0.05 | 0.51 |
| 93 | 9.38 | F 87% | 0.48 | 0.11 | 1.21 | 0.60 |
| 94 | 9.51 | F 85% | 0.33 | 0.11 | 0.46 | 0.30 |
| 95 | 9.53 | F 79% | 0.24 | 0.21 | 0.39 | 0.28 |
| 96 | 9.75 | F 84% | 0.26 | 0.44 | 0.61 | 0.44 |
| 97 | 9.88 | F 63% | 0.63 | 0.16 | 0.85 | 0.55 |
| 98 | 9.91 | F 79% | 0.70 | −0.08 | 0.45 | 0.36 |
| 99 | 10.31 | F 77% | 0.48 | 0.61 | 0.39 | 0.49 |
| 100 | 10.43 | F 76% | 0.54 | 0.09 | 0.57 | 0.40 |
| 101 | 10.43 | F 74% | 0.68 | 0.51 | 0.66 | 0.62 |
| 102 | 10.59 | F 64% | 0.59 | 0.44 | 0.47 | 0.50 |
| 103 | 11.10 | F 76% | 0.40 | 0.76 | 0.72 | 0.63 |
| 104 | 11.26 | F 69% | 0.39 | 0.74 | 0.57 | 0.57 |
| 105 | 11.26 | F 74% | 0.39 | 0.74 | 0.57 | 0.57 |
| 106 | 11.30 | F 78% | 0.45 | 0.81 | 0.33 | 0.53 |
| 107 | 11.58 | F 72% | 0.47 | 0.59 | 0.07 | 0.38 |
| 108 | 11.64 | F 67% | 0.54 | 0.67 | 0.33 | 0.51 |
| 109 | 12.42 | F 73% | 0.56 | 0.56 | 0.73 | 0.62 |
| 110 | 12.61 | F 70% | 0.75 | 0.35 | 0.74 | 0.61 |
| 111 | 13.15 | F 76% | 0.19 | 1.00 | 0.66 | 0.62 |
| 112 | 13.25 | F 83% | 0.19 | 1.13 | 0.58 | 0.63 |
| 113 | 14.49 | F 87% | 1.17 | 0.99 | 1.37 | 1.17 |
| 114 | 14.51 | F 87% | 1.26 | 0.78 | 1.58 | 1.20 |
| 115 | 14.97 | F 80% | 0.43 | 1.45 | 0.57 | 0.82 |
| 116 | 15.18 | F 82% | 0.90 | 0.91 | 1.03 | 0.95 |
| 117 | 15.25 | F 71% | 0.55 | 1.77 | 0.76 | 1.03 |
| 118 | 15.37 | F 81% | 1.10 | 0.81 | 1.24 | 1.05 |
| 119 | 15.50 | F 77% | 0.72 | 1.17 | 0.55 | 0.81 |
| 120 | 15.68 | F 76% | 0.73 | 0.95 | 0.91 | 0.86 |
| 121 | 16.00 | F 69% | 0.47 | 1.28 | 0.47 | 0.74 |
| 122 | 16.09 | F 81% | 0.73 | 0.52 | 1.47 | 0.91 |
| 123 | 16.23 | F 76% | 0.47 | 0.38 | 1.35 | 0.73 |
| 124 | 16.34 | F 76% | 0.46 | 0.25 | 0.99 | 0.57 |
| 125 | 16.63 | F 86% | 0.41 | 0.16 | 0.77 | 0.45 |
| 126 | 16.78 | F 76% | 0.45 | 0.37 | 0.41 | 0.41 |
| 127 | 16.93 | F 85% | 0.54 | −0.33 | 0.98 | 0.40 |
| 128 | 16.95 | F 80% | 0.63 | −0.10 | 0.57 | 0.37 |
| 129 | 17.36 | F 85% | 0.62 | 0.18 | 1.12 | 0.64 |
| 130 | 17.80 | F 84% | 0.24 | 0.12 | 0.07 | 0.14 |
| 131 | 18.07 | F 79% | 0.32 | 0.09 | 0.21 | 0.21 |
| 132 | 18.66 | F 83% | 0.43 | 0.31 | 0.36 | 0.37 |
| 133 | 18.99 | F 100% | 0.06 | 0.13 | 0.07 | 0.09 |
| 134 | 19.11 | F 98% | 0.08 | 0.14 | 0.14 | 0.12 |
| 135 | 19.25 | F 85% | 0.43 | 0.04 | 0.56 | 0.34 |
| 136 | 19.31 | F 92% | 0.56 | 0.26 | 0.53 | 0.45 |
| 137 | 19.59 | F 90% | 0.49 | 0.34 | 0.39 | 0.41 |
| 138 | 19.78 | F 89% | 0.44 | 0.05 | 0.47 | 0.32 |
| 139 | 19.95 | F 76% | 0.32 | 0.41 | 0.37 | 0.37 |
| 140 | 20.44 | F 86% | 0.35 | 0.37 | 0.30 | 0.34 |
| 141 | 20.64 | F 97% | 0.15 | 0.15 | 0.20 | 0.16 |
| 142 | 20.66 | F 97% | 0.16 | 0.13 | 0.26 | 0.18 |
| 143 | 21.63 | F 78% | −0.01 | −0.02 | 0.06 | 0.01 |
| 144 | 21.67 | F 78% | 0.00 | 0.05 | 0.07 | 0.04 |
| 145 | 21.88 | F 78% | 0.04 | 0.15 | −0.03 | 0.05 |
| 146 | 22.33 | F 77% | 0.07 | 0.17 | −0.03 | 0.07 |
| 147 | 24.34 | F 67% | 0.00 | 0.15 | 0.05 | 0.07 |
| 148 | 24.54 | F 66% | 0.00 | 0.17 | 0.07 | 0.08 |
| 149 | 25.35 | F 70% | 0.16 | 0.15 | 0.24 | 0.18 |
| 150 | 25.42 | F 70% | 0.15 | 0.14 | 0.26 | 0.18 |

Over the whole mesh, with the branches numbered by frequency at each wave vector:

| Branch | Range (THz) | Mean γ | Its standard deviation | Heat capacity at 300 K (k) | Mostly |
| --- | --- | --- | --- | --- | --- |
| 1 | 0.03i to 0.91 | −0.52 | 1.97 | 0.985 | F 58% |
| 2 | 0.32 to 1.00 | 0.42 | 1.16 | 0.998 | F 58% |
| 3 | 0.51 to 1.32 | 0.13 | 1.02 | 0.998 | F 60% |
| 4 | 0.97 to 1.38 | 0.11 | 1.26 | 0.997 | F 62% |
| 5 | 1.12 to 1.44 | −0.05 | 1.06 | 0.996 | F 63% |
| 6 | 1.23 to 1.53 | 0.15 | 1.11 | 0.996 | F 63% |
| 7 | 1.34 to 1.62 | 0.64 | 0.88 | 0.995 | F 67% |
| 8 | 1.42 to 1.73 | 0.65 | 0.83 | 0.995 | F 67% |
| 9 | 1.55 to 1.83 | 0.80 | 0.73 | 0.994 | F 70% |
| 10 | 1.62 to 1.90 | 0.77 | 0.59 | 0.993 | F 71% |
| 11 | 1.72 to 1.99 | 1.11 | 0.56 | 0.993 | F 72% |
| 12 | 1.80 to 2.04 | 0.99 | 0.49 | 0.992 | F 74% |
| 13 | 1.90 to 2.14 | 1.21 | 0.82 | 0.991 | F 75% |
| 14 | 1.99 to 2.26 | 1.07 | 0.64 | 0.990 | F 71% |
| 15 | 2.17 to 2.34 | 0.98 | 0.51 | 0.989 | F 76% |
| 16 | 2.26 to 2.43 | 0.92 | 0.41 | 0.988 | F 74% |
| 17 | 2.34 to 2.67 | 0.45 | 0.32 | 0.987 | F 72% |
| 18 | 2.42 to 2.74 | 0.47 | 0.21 | 0.986 | F 71% |
| 19 | 2.54 to 2.89 | 0.44 | 0.31 | 0.985 | F 71% |
| 20 | 2.59 to 2.93 | 0.37 | 0.32 | 0.984 | F 72% |
| 21 | 2.69 to 3.06 | 0.62 | 0.37 | 0.982 | F 72% |
| 22 | 2.78 to 3.16 | 0.55 | 0.29 | 0.981 | F 73% |
| 23 | 2.89 to 3.24 | 0.62 | 0.31 | 0.980 | F 76% |
| 24 | 3.02 to 3.34 | 0.61 | 0.23 | 0.979 | F 79% |
| 25 | 3.15 to 3.43 | 0.52 | 0.21 | 0.977 | F 78% |
| 26 | 3.31 to 3.52 | 0.48 | 0.21 | 0.976 | F 79% |
| 27 | 3.38 to 3.60 | 0.50 | 0.29 | 0.975 | F 79% |
| 28 | 3.45 to 3.68 | 0.40 | 0.23 | 0.973 | F 79% |
| 29 | 3.55 to 3.74 | 0.48 | 0.21 | 0.972 | F 79% |
| 30 | 3.64 to 3.82 | 0.46 | 0.17 | 0.971 | F 80% |
| 31 | 3.72 to 3.89 | 0.48 | 0.14 | 0.970 | F 81% |
| 32 | 3.76 to 3.98 | 0.56 | 0.16 | 0.969 | F 88% |
| 33 | 3.82 to 4.05 | 0.59 | 0.18 | 0.968 | F 89% |
| 34 | 3.86 to 4.09 | 0.66 | 0.18 | 0.967 | F 85% |
| 35 | 3.95 to 4.17 | 0.68 | 0.19 | 0.965 | F 81% |
| 36 | 4.00 to 4.25 | 0.57 | 0.23 | 0.964 | F 81% |
| 37 | 4.20 to 4.34 | 0.59 | 0.23 | 0.962 | F 81% |
| 38 | 4.23 to 4.39 | 0.71 | 0.26 | 0.961 | F 81% |
| 39 | 4.38 to 4.51 | 0.71 | 0.20 | 0.959 | F 79% |
| 40 | 4.44 to 4.59 | 0.77 | 0.23 | 0.958 | F 80% |
| 41 | 4.54 to 4.70 | 0.67 | 0.24 | 0.956 | F 79% |
| 42 | 4.60 to 4.75 | 0.90 | 0.24 | 0.955 | F 79% |
| 43 | 4.68 to 4.84 | 0.78 | 0.17 | 0.953 | F 81% |
| 44 | 4.77 to 4.89 | 0.75 | 0.15 | 0.952 | F 82% |
| 45 | 4.83 to 4.99 | 0.62 | 0.15 | 0.950 | F 83% |
| 46 | 4.92 to 5.04 | 0.62 | 0.15 | 0.949 | F 84% |
| 47 | 4.97 to 5.17 | 0.56 | 0.11 | 0.947 | F 84% |
| 48 | 5.12 to 5.26 | 0.62 | 0.12 | 0.945 | F 86% |
| 49 | 5.18 to 5.35 | 0.68 | 0.14 | 0.942 | F 85% |
| 50 | 5.23 to 5.59 | 0.63 | 0.09 | 0.940 | F 82% |
| 51 | 5.47 to 5.69 | 0.69 | 0.12 | 0.936 | F 81% |
| 52 | 5.57 to 5.80 | 0.59 | 0.09 | 0.934 | F 83% |
| 53 | 5.75 to 5.94 | 0.42 | 0.15 | 0.930 | F 84% |
| 54 | 5.84 to 6.00 | 0.46 | 0.08 | 0.928 | F 83% |
| 55 | 5.95 to 6.09 | 0.44 | 0.07 | 0.926 | F 86% |
| 56 | 5.98 to 6.27 | 0.46 | 0.11 | 0.923 | F 88% |
| 57 | 6.12 to 6.36 | 0.43 | 0.12 | 0.921 | F 86% |
| 58 | 6.25 to 6.41 | 0.52 | 0.09 | 0.919 | F 86% |
| 59 | 6.36 to 6.59 | 0.46 | 0.08 | 0.915 | F 89% |
| 60 | 6.48 to 6.63 | 0.49 | 0.07 | 0.913 | F 88% |
| 61 | 6.59 to 6.82 | 0.46 | 0.08 | 0.910 | F 89% |
| 62 | 6.66 to 6.86 | 0.45 | 0.09 | 0.908 | F 90% |
| 63 | 6.82 to 6.98 | 0.44 | 0.06 | 0.904 | F 88% |
| 64 | 6.89 to 7.01 | 0.46 | 0.07 | 0.903 | F 89% |
| 65 | 6.99 to 7.15 | 0.33 | 0.07 | 0.900 | F 86% |
| 66 | 7.05 to 7.20 | 0.38 | 0.06 | 0.898 | F 86% |
| 67 | 7.16 to 7.32 | 0.40 | 0.10 | 0.896 | F 87% |
| 68 | 7.19 to 7.37 | 0.47 | 0.07 | 0.894 | F 86% |
| 69 | 7.32 to 7.52 | 0.43 | 0.06 | 0.891 | F 85% |
| 70 | 7.38 to 7.55 | 0.45 | 0.06 | 0.889 | F 85% |
| 71 | 7.44 to 7.72 | 0.44 | 0.09 | 0.886 | F 84% |
| 72 | 7.49 to 7.76 | 0.43 | 0.08 | 0.884 | F 84% |
| 73 | 7.66 to 7.87 | 0.44 | 0.07 | 0.881 | F 82% |
| 74 | 7.68 to 7.93 | 0.44 | 0.08 | 0.879 | F 84% |
| 75 | 7.79 to 8.04 | 0.24 | 0.07 | 0.876 | F 81% |
| 76 | 7.84 to 8.15 | 0.25 | 0.06 | 0.874 | F 83% |
| 77 | 7.94 to 8.21 | 0.24 | 0.04 | 0.871 | F 83% |
| 78 | 8.05 to 8.28 | 0.21 | 0.04 | 0.869 | F 84% |
| 79 | 8.26 to 8.40 | 0.29 | 0.05 | 0.864 | F 83% |
| 80 | 8.34 to 8.53 | 0.31 | 0.05 | 0.862 | F 80% |
| 81 | 8.44 to 8.62 | 0.28 | 0.07 | 0.859 | F 80% |
| 82 | 8.50 to 8.68 | 0.30 | 0.06 | 0.857 | F 81% |
| 83 | 8.68 to 8.78 | 0.24 | 0.05 | 0.852 | F 84% |
| 84 | 8.69 to 8.86 | 0.22 | 0.06 | 0.851 | F 85% |
| 85 | 8.85 to 9.00 | 0.24 | 0.08 | 0.846 | F 86% |
| 86 | 8.86 to 9.02 | 0.24 | 0.07 | 0.845 | F 87% |
| 87 | 8.99 to 9.05 | 0.20 | 0.03 | 0.843 | F 96% |
| 88 | 9.02 to 9.07 | 0.22 | 0.03 | 0.842 | F 95% |
| 89 | 9.07 to 9.17 | 0.33 | 0.08 | 0.840 | F 90% |
| 90 | 9.12 to 9.22 | 0.34 | 0.08 | 0.838 | F 89% |
| 91 | 9.19 to 9.29 | 0.36 | 0.07 | 0.836 | F 84% |
| 92 | 9.23 to 9.37 | 0.35 | 0.08 | 0.834 | F 86% |
| 93 | 9.34 to 9.43 | 0.31 | 0.06 | 0.832 | F 86% |
| 94 | 9.36 to 9.51 | 0.32 | 0.06 | 0.830 | F 85% |
| 95 | 9.40 to 9.61 | 0.40 | 0.09 | 0.828 | F 84% |
| 96 | 9.45 to 9.74 | 0.43 | 0.06 | 0.825 | F 82% |
| 97 | 9.84 to 10.08 | 0.49 | 0.04 | 0.814 | F 78% |
| 98 | 9.90 to 10.20 | 0.53 | 0.07 | 0.810 | F 77% |
| 99 | 10.27 to 10.46 | 0.48 | 0.05 | 0.800 | F 81% |
| 100 | 10.33 to 10.53 | 0.50 | 0.03 | 0.797 | F 77% |
| 101 | 10.43 to 10.78 | 0.54 | 0.04 | 0.792 | F 68% |
| 102 | 10.54 to 10.99 | 0.52 | 0.04 | 0.787 | F 69% |
| 103 | 11.04 to 11.21 | 0.51 | 0.05 | 0.773 | F 77% |
| 104 | 11.16 to 11.26 | 0.50 | 0.04 | 0.770 | F 77% |
| 105 | 11.25 to 11.47 | 0.54 | 0.04 | 0.765 | F 71% |
| 106 | 11.29 to 11.50 | 0.49 | 0.07 | 0.763 | F 70% |
| 107 | 11.54 to 11.73 | 0.45 | 0.03 | 0.755 | F 70% |
| 108 | 11.61 to 11.76 | 0.47 | 0.02 | 0.753 | F 67% |
| 109 | 12.33 to 12.60 | 0.68 | 0.05 | 0.726 | F 69% |
| 110 | 12.48 to 12.64 | 0.63 | 0.03 | 0.722 | F 70% |
| 111 | 13.16 to 13.93 | 0.66 | 0.03 | 0.688 | F 77% |
| 112 | 13.22 to 14.27 | 0.76 | 0.10 | 0.680 | F 83% |
| 113 | 14.39 to 14.53 | 1.12 | 0.04 | 0.652 | F 86% |
| 114 | 14.48 to 14.71 | 1.05 | 0.08 | 0.647 | F 87% |
| 115 | 14.98 to 15.13 | 0.88 | 0.08 | 0.630 | F 81% |
| 116 | 15.06 to 15.22 | 1.00 | 0.04 | 0.626 | F 81% |
| 117 | 15.25 to 15.49 | 0.98 | 0.05 | 0.619 | F 79% |
| 118 | 15.31 to 15.51 | 0.93 | 0.04 | 0.618 | F 80% |
| 119 | 15.51 to 15.73 | 0.84 | 0.04 | 0.609 | F 77% |
| 120 | 15.61 to 15.84 | 0.76 | 0.05 | 0.606 | F 74% |
| 121 | 15.85 to 16.09 | 0.82 | 0.05 | 0.597 | F 75% |
| 122 | 15.91 to 16.11 | 0.80 | 0.05 | 0.594 | F 73% |
| 123 | 16.27 to 16.64 | 0.66 | 0.09 | 0.579 | F 80% |
| 124 | 16.34 to 16.67 | 0.62 | 0.09 | 0.576 | F 80% |
| 125 | 16.64 to 16.82 | 0.55 | 0.08 | 0.569 | F 82% |
| 126 | 16.67 to 16.92 | 0.56 | 0.11 | 0.566 | F 81% |
| 127 | 16.86 to 17.10 | 0.47 | 0.06 | 0.559 | F 80% |
| 128 | 16.98 to 17.18 | 0.51 | 0.08 | 0.556 | F 80% |
| 129 | 17.16 to 17.88 | 0.45 | 0.13 | 0.543 | F 78% |
| 130 | 17.59 to 17.96 | 0.26 | 0.06 | 0.532 | F 79% |
| 131 | 18.00 to 18.76 | 0.37 | 0.15 | 0.508 | F 84% |
| 132 | 18.40 to 18.92 | 0.42 | 0.06 | 0.498 | F 85% |
| 133 | 18.93 to 19.01 | 0.10 | 0.03 | 0.489 | F 97% |
| 134 | 18.99 to 19.11 | 0.10 | 0.03 | 0.486 | F 98% |
| 135 | 19.08 to 19.34 | 0.29 | 0.09 | 0.481 | F 89% |
| 136 | 19.18 to 19.45 | 0.38 | 0.07 | 0.477 | F 88% |
| 137 | 19.44 to 19.72 | 0.33 | 0.05 | 0.468 | F 87% |
| 138 | 19.62 to 19.86 | 0.27 | 0.06 | 0.462 | F 86% |
| 139 | 19.83 to 20.14 | 0.35 | 0.06 | 0.455 | F 82% |
| 140 | 20.05 to 20.43 | 0.36 | 0.01 | 0.445 | F 84% |
| 141 | 20.61 to 20.66 | 0.15 | 0.01 | 0.433 | F 98% |
| 142 | 20.63 to 20.67 | 0.16 | 0.01 | 0.432 | F 98% |
| 143 | 21.64 to 21.84 | 0.02 | 0.01 | 0.397 | F 78% |
| 144 | 21.66 to 21.94 | 0.02 | 0.00 | 0.396 | F 78% |
| 145 | 21.89 to 22.17 | 0.05 | 0.01 | 0.388 | F 77% |
| 146 | 22.19 to 22.32 | 0.07 | 0.01 | 0.382 | F 77% |
| 147 | 24.35 to 24.48 | 0.05 | 0.02 | 0.320 | F 67% |
| 148 | 24.41 to 24.54 | 0.05 | 0.02 | 0.318 | F 67% |
| 149 | 25.34 to 25.43 | 0.17 | 0.01 | 0.294 | F 70% |
| 150 | 25.37 to 25.48 | 0.17 | 0.01 | 0.293 | F 70% |

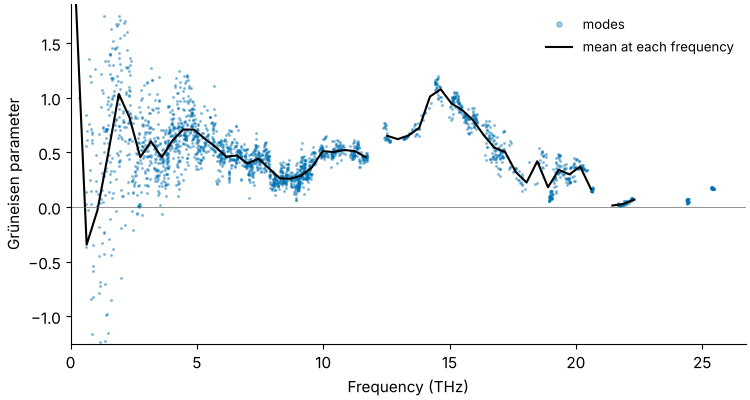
The volume Grüneisen parameters of 2,500 modes of S155 picked at random from the mesh, of which 37 lie outside the plot. A positive one softens as the crystal swells. Modes with a negative one hold 3.0% of the heat capacity at 300 K.

#### Expansion to first order

Warming at a fixed cell builds up a thermal pressure, positive in compression, whose slope with temperature is Σ c·γᵢ/V over the modes, where c is a mode's heat capacity. Letting the cell yield turns that into α = S·Σ c·γ/V. At 300 K, Cv = 2.4093 k per atom and V = 14.179 Å³ per atom, so Cv/V = 2.3461 MPa/K.

| Direction | γ, weighted by heat capacity | Thermal pressure's slope (MPa/K) | α (10⁻⁶/K) |
| --- | --- | --- | --- |
| xx | 0.360 | 0.845 | 0.96 |
| yy | 0.735 | 1.724 | 25.12 |
| zz | 0.409 | 0.959 | 13.14 |
| yz | 0.000 | −0.001 | −0.02 |
| xz | −0.055 | −0.130 | −18.71 |
| xy | 0.000 | 0.000 | −0.01 |

The first three add up to a volume coefficient of 39.2×10⁻⁶/K, and the shears are engineering strains. The tensor's principal values are −4.1, 18.2, 25.1×10⁻⁶/K. Zero-point motion alone swells the static cell by 0.85% in volume. The heat capacity at constant pressure adds T·V·α·C·α, which is 0.0182 k per atom at 300 K.

| T (K) | γ = αBV/Cv | α along a (10⁻⁶/K) | along b | along c | α volume | Volume over the static one (%) | Cp (J/(K mol of atoms)) |
| --- | --- | --- | --- | --- | --- | --- | --- |
| 30 | 0.745 | −1.00 | 6.32 | 2.62 | 6.09 | 0.858 | 2.160 |
| 40 | 0.733 | −1.37 | 8.49 | 4.49 | 9.22 | 0.866 | 3.330 |
| 50 | 0.707 | −1.62 | 10.38 | 6.09 | 12.09 | 0.877 | 4.523 |
| 75 | 0.646 | −1.72 | 14.10 | 8.97 | 18.07 | 0.915 | 7.407 |
| 100 | 0.604 | −1.46 | 16.81 | 10.86 | 22.71 | 0.966 | 9.957 |
| 125 | 0.578 | −1.09 | 18.86 | 12.24 | 26.42 | 1.027 | 12.112 |
| 150 | 0.561 | −0.71 | 20.46 | 13.31 | 29.45 | 1.097 | 13.922 |
| 200 | 0.540 | 0.00 | 22.71 | 14.86 | 34.00 | 1.257 | 16.732 |
| 250 | 0.527 | 0.55 | 24.16 | 15.92 | 37.09 | 1.435 | 18.739 |
| 300 | 0.518 | 0.96 | 25.12 | 16.64 | 39.22 | 1.626 | 20.184 |
| 350 | 0.511 | 1.26 | 25.77 | 17.16 | 40.72 | 1.826 | 21.240 |
| 400 | 0.507 | 1.48 | 26.23 | 17.53 | 41.79 | 2.032 | 22.026 |
| 450 | 0.503 | 1.64 | 26.57 | 17.81 | 42.58 | 2.244 | 22.625 |
| 500 | 0.501 | 1.77 | 26.82 | 18.02 | 43.18 | 2.458 | 23.091 |
| 600 | 0.497 | 1.94 | 27.17 | 18.31 | 44.00 | 2.894 | 23.760 |
| 700 | 0.495 | 2.05 | 27.38 | 18.49 | 44.52 | 3.337 | 24.214 |
| 800 | 0.494 | 2.13 | 27.53 | 18.61 | 44.87 | 3.784 | 24.543 |
| 900 | 0.493 | 2.18 | 27.63 | 18.70 | 45.11 | 4.234 | 24.794 |
| 1000 | 0.492 | 2.22 | 27.70 | 18.76 | 45.29 | 4.686 | 24.996 |

Under 30 K the mesh is too coarse for the few modes that count.

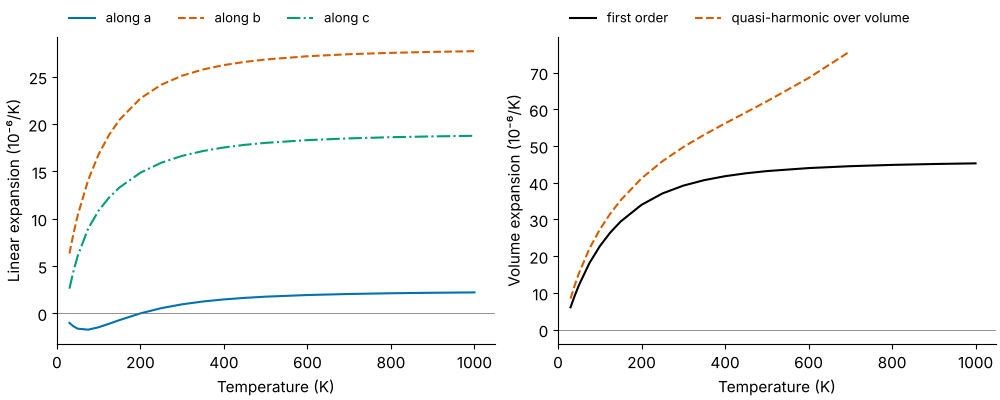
The coefficients of thermal expansion of S155, along the conventional cell's axes to first order (left) and of its volume (right). The quasi-harmonic curve ends where its least free energy leaves the volumes in the fit, or at 1,000 K.

#### The quasi-harmonic approximation over volume

At each of these volumes the cell's shape and the atoms were relaxed in the static potential, and the phonons were calculated again. Energies are in meV per atom, the static one being measured from the static minimum.

| Change (%) | Volume (Å³/atom) | Static energy | Static pressure (GPa) | Lowest mode (THz) | Mean (THz) | Phonons' free energy at 0 K | 300 K | 600 K | 900 K | In the fit |
| --- | --- | --- | --- | --- | --- | --- | --- | --- | --- | --- |
| −3.5 | 13.682 | 1.85 | 1.248 | 0.09 | 9.549 | 59.24 | 22.54 | −77.56 | −215.09 | yes |
| −2.0 | 13.895 | 0.58 | 0.674 | 0.06 | 9.486 | 58.85 | 21.84 | −78.80 | −216.90 | yes |
| −1.0 | 14.037 | 0.14 | 0.323 | 0.05 | 9.446 | 58.60 | 21.37 | −79.62 | −218.10 | yes |
| 0.0 | 14.179 | 0.00 | 0.000 | 0.03i | 9.407 | 58.36 | 20.91 | −80.44 | −219.29 | yes |
| 1.0 | 14.320 | 0.13 | −0.297 | 0.05i | 9.370 | 58.13 | 20.48 | −81.21 | −220.42 | yes |
| 2.0 | 14.462 | 0.52 | −0.568 | 0.08i | 9.335 | 57.91 | 20.04 | −81.99 | −221.57 | yes |
| 3.5 | 14.675 | 1.51 | −0.925 | 0.12i | 9.285 | 57.60 | 19.38 | −83.20 | −223.35 | yes |
| 5.0 | 14.888 | 2.95 | −1.225 | 0.17i | 9.235 | 57.29 | 18.60 | −84.64 | −225.47 | yes |
| 7.0 | 15.171 | 2.75 | −1.036 | 0.10i | 9.213 | 57.15 | 18.12 | −85.58 | −226.89 | no |
| 9.5 | 15.526 | 5.49 | −1.432 | 0.06i | 9.153 | 56.78 | 17.47 | −86.71 | −228.53 | no |

Modes that are imaginary or under 0.1 THz are left out of the sums, and take their entropy with them. So the fit uses the longest run of volumes round the static one in which a real lowest mode keeps a third of its frequency, the share that is left out changes by under 0.05%, the cell relaxed, and the results lie on smooth curves.

The static energy is fitted by a third-order Birch–Murnaghan curve, which gives the calculated pressures within 0.02 GPa, and the phonons' free energy by a parabola, which misses it at 300 K by at most 0.046 meV per atom. Their sum F is least at the equilibrium volume. There B = V·∂²F/∂V², α = (∂s/∂V)/B with s the entropy, and Cp = Cv + T·V·B·α².

| T (K) | Volume (Å³/atom) | B (GPa) | α volume (10⁻⁶/K) | The same to first order | Cp (J/(K mol of atoms)) |
| --- | --- | --- | --- | --- | --- |
| 0 | 14.3010 | 29.7 | 0.0 | 0.0 | 0.000 |
| 50 | 14.3058 | 29.5 | 15.3 | 12.1 | 4.553 |
| 75 | 14.3124 | 29.2 | 22.0 | 18.1 | 7.443 |
| 100 | 14.3215 | 28.9 | 27.2 | 22.7 | 9.997 |
| 125 | 14.3320 | 28.7 | 31.6 | 26.4 | 12.156 |
| 150 | 14.3438 | 28.4 | 35.2 | 29.4 | 13.970 |
| 200 | 14.3715 | 27.7 | 41.2 | 34.0 | 16.786 |
| 250 | 14.4028 | 27.0 | 45.9 | 37.1 | 18.798 |
| 300 | 14.4375 | 26.3 | 49.7 | 39.2 | 20.251 |
| 350 | 14.4745 | 25.6 | 53.1 | 40.7 | 21.317 |
| 400 | 14.5140 | 24.9 | 56.2 | 41.8 | 22.119 |
| 450 | 14.5559 | 24.1 | 59.2 | 42.6 | 22.737 |
| 500 | 14.6002 | 23.3 | 62.2 | 43.2 | 23.228 |
| 600 | 14.6960 | 21.7 | 68.5 | 44.0 | 23.967 |
| 700 | 14.8020 | 20.0 | 75.8 | 44.5 | 24.524 |

By 800 K the least free energy has left the volumes in the fit, and no value is given.

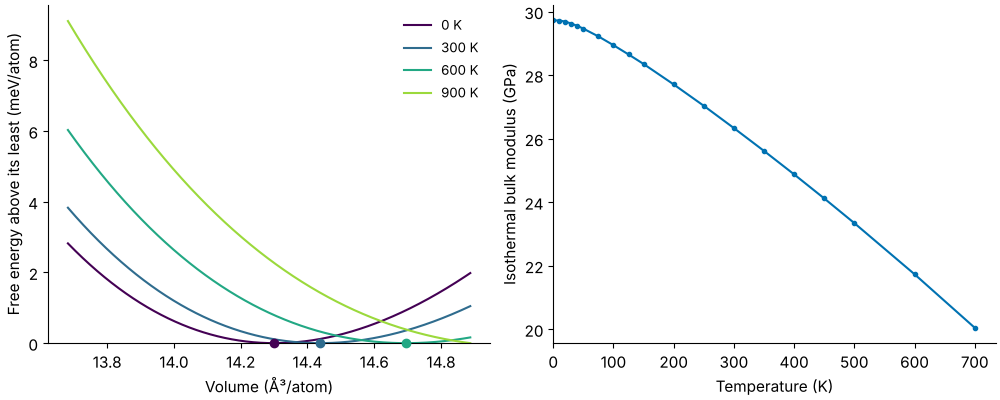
The fitted quasi-harmonic free energy of S155 against volume, each curve measured from its own lowest value, with a dot on each minimum that lies inside the range (left). The bulk modulus is the curvature at the minimum (right).

#### Error bars

The first-order calculation was repeated with a supercell of 200 atoms, a mesh of 8×4×4 and strains of ±1.0%. Its lowest mode is 0.65i THz. At 300 K the two runs give the following.

| Run | α along a (10⁻⁶/K) | along b | along c | α volume | γ = αBV/Cv | Static B (GPa) | Cp (J/(K mol of atoms)) | Entropy (J/(K mol of atoms)) |
| --- | --- | --- | --- | --- | --- | --- | --- | --- |
| Main | 0.96 | 25.12 | 16.64 | 39.22 | 0.52 | 30.97 | 20.18 | 24.30 |
| Repeated | −2.54 | 28.12 | 19.77 | 41.43 | 0.55 | 30.95 | 20.11 | 24.09 |

The fit over volume was repeated without an outer volume.

| Fit | B (GPa) | α volume (10⁻⁶/K) |
| --- | --- | --- |
| All volumes | 26.33 | 49.72 |
| Without the smallest | 25.78 | 50.63 |
| Without the largest | 27.68 | 44.66 |

| Value | Source | Arithmetic | Change |
| --- | --- | --- | --- |
| Volume expansion, first order (10⁻⁶/K) | supercell, mesh and strain | 41.43 − 39.22 | 2.21 |
| Volume expansion, first order (10⁻⁶/K) | the two theories | 49.72 − 39.22 | 10.50 |
| Volume expansion, quasi-harmonic over volume (10⁻⁶/K) | the two theories | 39.22 − 49.72 | −10.50 |
| Volume expansion, quasi-harmonic over volume (10⁻⁶/K) | the fit's range | 44.66 − 49.72 | −5.06 |
| Grüneisen parameter, αBV/Cv | supercell, mesh and strain | 0.55 − 0.52 | 0.03 |
| Grüneisen parameter, αBV/Cv | the two theories | 10.50 × 0.0132, which is BV/Cv in 10⁶ K | 0.14 |
| Cp (J/(K mol of atoms)) | supercell, mesh and strain | 20.11 − 20.18 | −0.07 |
| Cp (J/(K mol of atoms)) | the expansion's bar | 2 × 10.73/47.44 × 0.15, which is Cp − Cv; 47.44 is the sum of the principal expansions without their signs | 0.07 |
| Vibrational entropy (J/(K mol of atoms)) | supercell, mesh and strain | 24.09 − 24.30 | −0.21 |
| Static bulk modulus (GPa) | supercell, mesh and strain | 30.95 − 30.97 | −0.02 |
| Bulk modulus, quasi-harmonic over volume (GPa) | the fit's range | 27.68 − 26.33 | 1.35 |

A value's bar is the root of the sum of the squares of its changes, and at least one in the last place that is printed.

### The polymorph's values

| At 300 K | Value | Error bar | The bar covers |
| --- | --- | --- | --- |
| Volume expansion, first order (10⁻⁶/K) | 39.2 | ±10.7 | supercell, mesh and strain; the two theories |
| Volume expansion, quasi-harmonic over volume (10⁻⁶/K) | 49.7 | ±11.7 | the two theories; the fit's range |
| Grüneisen parameter, αBV/Cv | 0.52 | ±0.14 | supercell, mesh and strain; the two theories |
| Cp (J/(K mol of atoms)) | 20.18 | ±0.10 | supercell, mesh and strain; the expansion's bar |
| Vibrational entropy (J/(K mol of atoms)) | 24.30 | ±0.21 | supercell, mesh and strain |
| Static bulk modulus (GPa) | 31.0 | ±0.1 | supercell, mesh and strain |
| Bulk modulus, quasi-harmonic over volume (GPa) | 26.3 | ±1.4 | the fit's range |
| Cp (J/(g K)) | 0.635 | ±0.003 | supercell, mesh and strain; the expansion's bar |
| Debye temperature of the hot limit, from the mean square frequency (K) | 701 | not calculated | nothing |

The linear expansion of S155 at 300 K, to first order and in 10⁻⁶/K, is:

| Run | Along a | Along b | Along c | Least principal value | Middle | Greatest |
| --- | --- | --- | --- | --- | --- | --- |
| Main | 1.0 | 25.1 | 16.6 | −4.1 | 18.2 | 25.1 |
| Repeated with other settings | −2.5 | 28.1 | 19.8 | −7.7 | 21.0 | 28.1 |

As a test, six supercells were drawn from the harmonic phonons' own distribution of displacements, with zero-point motion. This is the rms force that the harmonic constants miss in them, as a share of the whole, at the first of 100, 300 and 600 K where it passes 40%. A large share need not shift an element's mean frequency much.

| T (K) | All atoms of S155 | F | V | Sb | Ce |
| --- | --- | --- | --- | --- | --- |
| 300 | 37% | 40% | 33% | 30% | 35% |
| 600 | 50% | 54% | 44% | 40% | 51% |

No bar covers anharmonicity beyond the quasi-harmonic level or the functional's error. For these phonons DFT's structure of S155 was relaxed afresh in the learned potential, which changed it by 2.0% in volume and up to 0.36 Å in an atom's place. The phonons are those of the result, which can differ from the search's structure too. With the force constants interpolated between the supercell's own wave vectors, S155 has imaginary modes down to 0.03i THz, which are left out of any sum that meets them. They may be artefacts of that interpolation. The potential has no spins, so magnetic order, its heat capacity and its coupling to the lattice are left out. In S155 50% of the rms force at 600 K isn't harmonic, so its values at that temperature and above are rough. For F in S155 40% of the rms force isn't harmonic at 300 K, so that element's motion is rough from there. No separate long-range electric term is added to the phonons, so the splitting of longitudinal from transverse optical modes is missing at Γ and rough near it. Values above room temperature assume that the phase survives.

The route over volume fits a parabola to the phonons' free energy and entropy. On the same volumes, other polynomials give:

| T (K) | Fit | Volume expansion (10⁻⁶/K) | Bulk modulus (GPa) |
| --- | --- | --- | --- |
| 600 | Parabola, as above | 68.5 | 21.7 |
| 600 | Cubic | 108.3 | 14.7 |
| 600 | Quartic | 234.9 | 6.9 |

So these quasi-harmonic values hang on the fit's order, which no bar covers. The higher orders also follow the noise more, so they don't replace the parabola's.

## Thermal conductivity of the lattice of polymorph S155

The phonons here are calculated in the learned interatomic potential that was used for the structure search.

Phonons carry heat in two ways. Each mode travels as a particle until it is scattered, which gives κ = Σ c·v·v·τ/V from its heat capacity c, group velocity v and lifetime τ. Where branches lie closer together than their widths, heat also passes between them like a wave. That second part, the coherence, comes from the terms of the Green–Kubo formula that join two different branches at one wave vector, each weighted by a Lorentzian of their difference in frequency with the sum of their widths. It is negligible in simple crystals, but its share grows with temperature, and it can dominate in large or soft cells. Both need the modes' widths, and so the cubic part of the energy.

### Polymorph S155

The structure (50 atoms in the primitive cell) is at rest in the potential, and its harmonic constants come from a supercell of 400 atoms.

#### How anharmonic it is

Six supercells were drawn at each temperature from the harmonic phonons' own distribution of displacements, with zero-point motion and without modes under 0.3 THz. The measure is the rms of the force that the harmonic constants miss, over the rms of the whole force. Perturbation theory is taken here to be rough where that passes 0.4.

| T (K) | All atoms | F | V | Sb | Ce |
| --- | --- | --- | --- | --- | --- |
| 100 | 0.227 | 0.233 | 0.228 | 0.206 | 0.224 |
| 300 | 0.366 | 0.401 | 0.326 | 0.296 | 0.351 |
| 600 | 0.504 | 0.545 | 0.443 | 0.404 | 0.515 |

#### Third-order force constants

Each atom of the primitive cell was moved by ±0.03 Å along each axis, together with each atom within 5.21 Å of it, in a supercell of 200 atoms. That took 75,528 supercells. From the force F on a third atom, Φ = −[F(+,+) − F(+,−) − F(−,+) + F(−,−)]/(4h²), where h is the step. The constants were kept for the 41,942 ordered sets of three atoms, the first in the primitive cell, that all lie within that range of one another. They should not depend on the order of the three, and averaging over the orders changed them by 0.30%. They should also sum to zero over any one atom, since moving the whole crystal costs nothing. The cut-off breaks that rule slightly, and restoring it changed them by 1.55%.

#### Widths

A mode decays into two others, or merges with one, at a rate given by the golden rule, and its width is that rate over 2π. The sum runs over a mesh of 84 wave vectors, of which 33 are distinct, with tetrahedra for the conservation of energy. Natural isotopes add a width that doesn't depend on temperature. Widths here are full widths in THz, and a lifetime is τ = 1/(2π × width). These are the optical modes at Γ. The rule fails for a mode that is wider than its frequency, and overstates the isotopes' width in a flat branch. No separate long-range electric term is added to the phonons, so the splitting of longitudinal from transverse optical modes is missing at Γ and rough near it.

| Mode | THz | Width at 100 K | 300 K | 600 K | From isotopes | Lifetime at 300 K (ps) |
| --- | --- | --- | --- | --- | --- | --- |
| 4 | 1.05 | 0.0313 | 0.1074 | 0.2189 | 0.0000 | 1.48 |
| 5 | 1.21 | 0.0332 | 0.1136 | 0.2314 | 0.0000 | 1.40 |
| 6 | 1.26 | 0.0442 | 0.1556 | 0.3178 | 0.0000 | 1.02 |
| 7 | 1.34 | 0.0313 | 0.1077 | 0.2196 | 0.0000 | 1.48 |
| 8 | 1.49 | 0.0357 | 0.1214 | 0.2472 | 0.0000 | 1.31 |
| 9 | 1.51 | 0.0261 | 0.0889 | 0.1807 | 0.0000 | 1.79 |
| 10 | 1.59 | 0.0326 | 0.1121 | 0.2282 | 0.0000 | 1.42 |
| 11 | 1.72 | 0.0612 | 0.1950 | 0.3935 | 0.0000 | 0.816 |
| 12 | 1.83 | 0.0257 | 0.0879 | 0.1790 | 0.0000 | 1.81 |
| 13 | 1.93 | 0.0373 | 0.1251 | 0.2540 | 0.0000 | 1.27 |
| 14 | 2.10 | 0.0765 | 0.2464 | 0.4985 | 0.0000 | 0.646 |
| 15 | 2.25 | 0.0560 | 0.1832 | 0.3715 | 0.0000 | 0.869 |
| 16 | 2.29 | 0.0643 | 0.2201 | 0.4489 | 0.0000 | 0.723 |
| 17 | 2.42 | 0.0549 | 0.1878 | 0.3829 | 0.0000 | 0.848 |
| 18 | 2.58 | 0.0770 | 0.2532 | 0.5158 | 0.0000 | 0.628 |
| 19 | 2.62 | 0.0532 | 0.1822 | 0.3728 | 0.0000 | 0.874 |
| 20 | 2.64 | 0.0455 | 0.1691 | 0.3502 | 0.0000 | 0.941 |
| 21 | 2.79 | 0.0743 | 0.2486 | 0.5064 | 0.0000 | 0.640 |
| 22 | 2.94 | 0.0654 | 0.2227 | 0.4543 | 0.0000 | 0.715 |
| 23 | 3.07 | 0.0567 | 0.1967 | 0.4033 | 0.0000 | 0.809 |
| 24 | 3.08 | 0.0727 | 0.2487 | 0.5078 | 0.0000 | 0.640 |
| 25 | 3.33 | 0.0736 | 0.2578 | 0.5283 | 0.0000 | 0.617 |
| 26 | 3.35 | 0.0634 | 0.2183 | 0.4473 | 0.0000 | 0.729 |
| 27 | 3.46 | 0.0890 | 0.2939 | 0.5988 | 0.0000 | 0.541 |
| 28 | 3.53 | 0.0972 | 0.3313 | 0.6766 | 0.0000 | 0.480 |
| 29 | 3.62 | 0.0662 | 0.2316 | 0.4748 | 0.0000 | 0.687 |
| 30 | 3.68 | 0.0656 | 0.2306 | 0.4732 | 0.0000 | 0.690 |
| 31 | 3.72 | 0.0558 | 0.1965 | 0.4038 | 0.0000 | 0.810 |
| 32 | 3.73 | 0.0480 | 0.1770 | 0.3650 | 0.0000 | 0.899 |
| 33 | 3.82 | 0.0597 | 0.2117 | 0.4335 | 0.0000 | 0.752 |
| 34 | 3.89 | 0.0582 | 0.2044 | 0.4193 | 0.0000 | 0.779 |
| 35 | 4.12 | 0.0843 | 0.2940 | 0.6046 | 0.0000 | 0.541 |
| 36 | 4.29 | 0.0869 | 0.2990 | 0.6132 | 0.0000 | 0.532 |
| 37 | 4.29 | 0.1338 | 0.4491 | 0.9172 | 0.0000 | 0.354 |
| 38 | 4.35 | 0.0808 | 0.2684 | 0.5463 | 0.0000 | 0.593 |
| 39 | 4.40 | 0.1208 | 0.4208 | 0.8637 | 0.0000 | 0.378 |
| 40 | 4.42 | 0.1105 | 0.3789 | 0.7773 | 0.0000 | 0.420 |
| 41 | 4.63 | 0.0784 | 0.2670 | 0.5484 | 0.0000 | 0.596 |
| 42 | 4.65 | 0.0772 | 0.2745 | 0.5645 | 0.0000 | 0.580 |
| 43 | 4.73 | 0.0886 | 0.3035 | 0.6229 | 0.0000 | 0.524 |
| 44 | 4.92 | 0.0793 | 0.2702 | 0.5531 | 0.0000 | 0.589 |
| 45 | 4.92 | 0.0879 | 0.2865 | 0.5829 | 0.0000 | 0.556 |
| 46 | 4.95 | 0.1075 | 0.3538 | 0.7217 | 0.0000 | 0.450 |
| 47 | 5.00 | 0.1090 | 0.3569 | 0.7277 | 0.0000 | 0.446 |
| 48 | 5.17 | 0.0997 | 0.3188 | 0.6469 | 0.0000 | 0.499 |
| 49 | 5.30 | 0.0762 | 0.2485 | 0.5062 | 0.0000 | 0.640 |
| 50 | 5.39 | 0.1060 | 0.3528 | 0.7212 | 0.0000 | 0.451 |
| 51 | 5.47 | 0.1128 | 0.3706 | 0.7556 | 0.0000 | 0.429 |
| 52 | 5.60 | 0.0829 | 0.2864 | 0.5881 | 0.0000 | 0.556 |
| 53 | 5.95 | 0.0823 | 0.2718 | 0.5567 | 0.0000 | 0.586 |
| 54 | 5.98 | 0.0986 | 0.3146 | 0.6393 | 0.0000 | 0.506 |
| 55 | 6.13 | 0.0946 | 0.3038 | 0.6185 | 0.0000 | 0.524 |
| 56 | 6.26 | 0.0847 | 0.2843 | 0.5867 | 0.0000 | 0.560 |
| 57 | 6.28 | 0.0866 | 0.2844 | 0.5808 | 0.0000 | 0.560 |
| 58 | 6.37 | 0.1130 | 0.3642 | 0.7413 | 0.0001 | 0.437 |
| 59 | 6.49 | 0.1168 | 0.3683 | 0.7492 | 0.0000 | 0.432 |
| 60 | 6.59 | 0.0861 | 0.2830 | 0.5776 | 0.0000 | 0.562 |
| 61 | 6.61 | 0.0886 | 0.2890 | 0.5906 | 0.0000 | 0.551 |
| 62 | 6.78 | 0.1024 | 0.3180 | 0.6444 | 0.0000 | 0.500 |
| 63 | 6.86 | 0.0875 | 0.2865 | 0.5840 | 0.0000 | 0.555 |
| 64 | 6.88 | 0.1146 | 0.3419 | 0.6884 | 0.0000 | 0.466 |
| 65 | 6.98 | 0.0867 | 0.2746 | 0.5599 | 0.0000 | 0.579 |
| 66 | 7.06 | 0.0721 | 0.2316 | 0.4734 | 0.0001 | 0.687 |
| 67 | 7.24 | 0.1018 | 0.3152 | 0.6395 | 0.0000 | 0.505 |
| 68 | 7.30 | 0.1072 | 0.3264 | 0.6617 | 0.0000 | 0.488 |
| 69 | 7.48 | 0.1102 | 0.3366 | 0.6823 | 0.0000 | 0.473 |
| 70 | 7.51 | 0.1324 | 0.3897 | 0.7840 | 0.0001 | 0.408 |
| 71 | 7.59 | 0.1330 | 0.4011 | 0.8118 | 0.0000 | 0.397 |
| 72 | 7.63 | 0.1000 | 0.3003 | 0.6083 | 0.0000 | 0.530 |
| 73 | 7.85 | 0.1033 | 0.3019 | 0.6082 | 0.0003 | 0.527 |
| 74 | 7.92 | 0.1311 | 0.3837 | 0.7732 | 0.0000 | 0.415 |
| 75 | 8.04 | 0.0794 | 0.2439 | 0.4946 | 0.0002 | 0.652 |
| 76 | 8.08 | 0.1026 | 0.3096 | 0.6254 | 0.0001 | 0.514 |
| 77 | 8.18 | 0.0917 | 0.2756 | 0.5580 | 0.0001 | 0.577 |
| 78 | 8.23 | 0.0954 | 0.2800 | 0.5639 | 0.0001 | 0.568 |
| 79 | 8.37 | 0.1583 | 0.4622 | 0.9292 | 0.0000 | 0.344 |
| 80 | 8.44 | 0.1045 | 0.3218 | 0.6540 | 0.0000 | 0.494 |
| 81 | 8.47 | 0.0888 | 0.2638 | 0.5333 | 0.0001 | 0.603 |
| 82 | 8.53 | 0.1018 | 0.2960 | 0.5978 | 0.0002 | 0.537 |
| 83 | 8.75 | 0.1730 | 0.4941 | 0.9901 | 0.0000 | 0.322 |
| 84 | 8.77 | 0.1377 | 0.3975 | 0.8018 | 0.0000 | 0.400 |
| 85 | 8.95 | 0.1091 | 0.3004 | 0.6007 | 0.0000 | 0.530 |
| 86 | 8.98 | 0.1124 | 0.3096 | 0.6185 | 0.0000 | 0.514 |
| 87 | 9.03 | 0.0745 | 0.1991 | 0.3958 | 0.0000 | 0.799 |
| 88 | 9.08 | 0.0535 | 0.1419 | 0.2813 | 0.0000 | 1.12 |
| 89 | 9.11 | 0.1415 | 0.3829 | 0.7633 | 0.0000 | 0.416 |
| 90 | 9.12 | 0.1512 | 0.4351 | 0.8741 | 0.0000 | 0.366 |
| 91 | 9.22 | 0.1117 | 0.3079 | 0.6178 | 0.0000 | 0.517 |
| 92 | 9.37 | 0.1478 | 0.4075 | 0.8155 | 0.0000 | 0.391 |
| 93 | 9.38 | 0.1875 | 0.5377 | 1.0797 | 0.0001 | 0.296 |
| 94 | 9.51 | 0.1227 | 0.3337 | 0.6665 | 0.0000 | 0.477 |
| 95 | 9.53 | 0.1532 | 0.4196 | 0.8379 | 0.0001 | 0.379 |
| 96 | 9.75 | 0.2144 | 0.5617 | 1.1134 | 0.0000 | 0.283 |
| 97 | 9.88 | 0.1913 | 0.5397 | 1.0851 | 0.0000 | 0.295 |
| 98 | 9.91 | 0.1838 | 0.5086 | 1.0211 | 0.0000 | 0.313 |
| 99 | 10.31 | 0.1573 | 0.4630 | 0.9408 | 0.0000 | 0.344 |
| 100 | 10.43 | 0.1739 | 0.4724 | 0.9443 | 0.0004 | 0.337 |
| 101 | 10.43 | 0.2284 | 0.6238 | 1.2471 | 0.0004 | 0.255 |
| 102 | 10.59 | 0.1929 | 0.5633 | 1.1408 | 0.0001 | 0.282 |
| 103 | 11.10 | 0.1824 | 0.5222 | 1.0550 | 0.0000 | 0.305 |
| 104 | 11.26 | 0.1990 | 0.5207 | 1.0360 | 0.0000 | 0.306 |
| 105 | 11.26 | 0.1974 | 0.5140 | 1.0223 | 0.0000 | 0.310 |
| 106 | 11.30 | 0.1849 | 0.4741 | 0.9412 | 0.0000 | 0.336 |
| 107 | 11.58 | 0.1929 | 0.4854 | 0.9613 | 0.0000 | 0.328 |
| 108 | 11.64 | 0.1807 | 0.5047 | 1.0183 | 0.0000 | 0.315 |
| 109 | 12.42 | 0.2253 | 0.6395 | 1.2877 | 0.0000 | 0.249 |
| 110 | 12.61 | 0.2061 | 0.5478 | 1.0920 | 0.0000 | 0.290 |
| 111 | 13.15 | 0.3472 | 0.9599 | 1.9255 | 0.0000 | 0.166 |
| 112 | 13.25 | 0.3616 | 0.9778 | 1.9536 | 0.0000 | 0.163 |
| 113 | 14.49 | 0.2546 | 0.6368 | 1.2583 | 0.0000 | 0.250 |
| 114 | 14.51 | 0.2490 | 0.6164 | 1.2154 | 0.0000 | 0.258 |
| 115 | 14.97 | 0.1889 | 0.4796 | 0.9528 | 0.0000 | 0.332 |
| 116 | 15.18 | 0.2211 | 0.5190 | 1.0129 | 0.0000 | 0.307 |
| 117 | 15.25 | 0.1941 | 0.4884 | 0.9643 | 0.0000 | 0.326 |
| 118 | 15.37 | 0.1898 | 0.4537 | 0.8879 | 0.0000 | 0.351 |
| 119 | 15.50 | 0.2178 | 0.5277 | 1.0366 | 0.0000 | 0.302 |
| 120 | 15.68 | 0.2394 | 0.6194 | 1.2360 | 0.0000 | 0.257 |
| 121 | 16.00 | 0.2211 | 0.5104 | 0.9926 | 0.0001 | 0.312 |
| 122 | 16.09 | 0.1982 | 0.4528 | 0.8824 | 0.0000 | 0.351 |
| 123 | 16.23 | 0.1518 | 0.3676 | 0.7237 | 0.0000 | 0.433 |
| 124 | 16.34 | 0.2025 | 0.4690 | 0.9131 | 0.0000 | 0.339 |
| 125 | 16.63 | 0.1989 | 0.5101 | 1.0123 | 0.0000 | 0.312 |
| 126 | 16.78 | 0.1697 | 0.4461 | 0.8865 | 0.0000 | 0.357 |
| 127 | 16.93 | 0.2384 | 0.5258 | 1.0134 | 0.0000 | 0.303 |
| 128 | 16.95 | 0.2437 | 0.5830 | 1.1394 | 0.0000 | 0.273 |
| 129 | 17.36 | 0.2133 | 0.4448 | 0.8471 | 0.0000 | 0.358 |
| 130 | 17.80 | 0.0835 | 0.1966 | 0.3828 | 0.0001 | 0.809 |
| 131 | 18.07 | 0.1816 | 0.4312 | 0.8379 | 0.0000 | 0.369 |
| 132 | 18.66 | 0.2200 | 0.4681 | 0.8880 | 0.0000 | 0.340 |
| 133 | 18.99 | 0.0259 | 0.0580 | 0.1117 | 0.0000 | 2.74 |
| 134 | 19.11 | 0.0470 | 0.0991 | 0.1879 | 0.0000 | 1.61 |
| 135 | 19.25 | 0.2355 | 0.4643 | 0.8646 | 0.0000 | 0.343 |
| 136 | 19.31 | 0.2559 | 0.4768 | 0.8798 | 0.0000 | 0.334 |
| 137 | 19.59 | 0.3061 | 0.5661 | 1.0426 | 0.0000 | 0.281 |
| 138 | 19.78 | 0.2132 | 0.4238 | 0.7920 | 0.0000 | 0.375 |
| 139 | 19.95 | 0.2401 | 0.4570 | 0.8488 | 0.0000 | 0.348 |
| 140 | 20.44 | 0.2380 | 0.4380 | 0.8047 | 0.0000 | 0.363 |
| 141 | 20.64 | 0.0773 | 0.1514 | 0.2818 | 0.0000 | 1.05 |
| 142 | 20.66 | 0.0954 | 0.1813 | 0.3348 | 0.0000 | 0.878 |
| 143 | 21.63 | 0.0175 | 0.0344 | 0.0640 | 0.0000 | 4.62 |
| 144 | 21.67 | 0.0230 | 0.0420 | 0.0766 | 0.0103 | 3.04 |
| 145 | 21.88 | 0.0141 | 0.0271 | 0.0500 | 0.0010 | 5.66 |
| 146 | 22.33 | 0.0230 | 0.0445 | 0.0822 | 0.0000 | 3.57 |
| 147 | 24.34 | 0.0904 | 0.1438 | 0.2516 | 0.0000 | 1.11 |
| 148 | 24.54 | 0.1008 | 0.1573 | 0.2737 | 0.0000 | 1.01 |
| 149 | 25.35 | 0.0668 | 0.0984 | 0.1679 | 0.0003 | 1.61 |
| 150 | 25.42 | 0.1022 | 0.1502 | 0.2561 | 0.0009 | 1.05 |

Over the whole mesh at 300 K, with the branches numbered by frequency and the means weighted by heat capacity:

| Branch | Mean THz | Heat capacity (kJ/(m³ K)) | Mean speed (km/s) | Mean width (THz) | Particle conductivity (mW/(m K)) |
| --- | --- | --- | --- | --- | --- |
| 1 | 0.69 | 19.2 | 1.090 | 0.0901 | 48.7 |
| 2 | 0.83 | 19.2 | 1.010 | 0.0883 | 35.9 |
| 3 | 1.06 | 19.2 | 0.701 | 0.0899 | 8.8 |
| 4 | 1.17 | 19.4 | 0.566 | 0.0941 | 5.2 |
| 5 | 1.32 | 19.4 | 0.525 | 0.0955 | 4.2 |
| 6 | 1.39 | 19.4 | 0.493 | 0.0987 | 3.1 |
| 7 | 1.52 | 19.4 | 0.537 | 0.1089 | 4.0 |
| 8 | 1.59 | 19.4 | 0.508 | 0.1245 | 2.9 |
| 9 | 1.70 | 19.4 | 0.545 | 0.1380 | 3.1 |
| 10 | 1.77 | 19.3 | 0.527 | 0.1407 | 2.6 |
| 11 | 1.88 | 19.3 | 0.495 | 0.1411 | 2.4 |
| 12 | 1.94 | 19.3 | 0.532 | 0.1413 | 2.8 |
| 13 | 2.05 | 19.3 | 0.471 | 0.1605 | 1.8 |
| 14 | 2.12 | 19.3 | 0.541 | 0.1699 | 2.1 |
| 15 | 2.26 | 19.3 | 0.347 | 0.1832 | 0.8 |
| 16 | 2.34 | 19.2 | 0.335 | 0.1936 | 0.8 |
| 17 | 2.48 | 19.2 | 0.490 | 0.2058 | 1.6 |
| 18 | 2.56 | 19.2 | 0.502 | 0.2202 | 1.6 |
| 19 | 2.70 | 19.2 | 0.562 | 0.2139 | 1.9 |
| 20 | 2.77 | 19.2 | 0.568 | 0.2124 | 1.9 |
| 21 | 2.89 | 19.1 | 0.608 | 0.2255 | 2.0 |
| 22 | 2.98 | 19.1 | 0.576 | 0.2234 | 1.9 |
| 23 | 3.09 | 19.1 | 0.560 | 0.2411 | 1.7 |
| 24 | 3.19 | 19.1 | 0.400 | 0.2511 | 0.9 |
| 25 | 3.32 | 19.0 | 0.402 | 0.2507 | 0.8 |
| 26 | 3.39 | 19.0 | 0.425 | 0.2502 | 0.9 |
| 27 | 3.49 | 19.0 | 0.387 | 0.2541 | 0.7 |
| 28 | 3.56 | 19.0 | 0.388 | 0.2469 | 0.8 |
| 29 | 3.65 | 18.9 | 0.373 | 0.2535 | 0.8 |
| 30 | 3.73 | 18.9 | 0.299 | 0.2499 | 0.5 |
| 31 | 3.81 | 18.9 | 0.305 | 0.2426 | 0.5 |
| 32 | 3.86 | 18.9 | 0.245 | 0.2327 | 0.3 |
| 33 | 3.93 | 18.8 | 0.249 | 0.2359 | 0.3 |
| 34 | 3.98 | 18.8 | 0.339 | 0.2680 | 0.6 |
| 35 | 4.09 | 18.8 | 0.361 | 0.3026 | 0.5 |
| 36 | 4.15 | 18.8 | 0.445 | 0.2883 | 0.9 |
| 37 | 4.27 | 18.7 | 0.330 | 0.2916 | 0.5 |
| 38 | 4.32 | 18.7 | 0.348 | 0.3132 | 0.5 |
| 39 | 4.44 | 18.7 | 0.335 | 0.3104 | 0.4 |
| 40 | 4.50 | 18.7 | 0.291 | 0.3235 | 0.3 |
| 41 | 4.61 | 18.6 | 0.382 | 0.3080 | 0.6 |
| 42 | 4.67 | 18.6 | 0.331 | 0.3069 | 0.4 |
| 43 | 4.77 | 18.6 | 0.274 | 0.2892 | 0.3 |
| 44 | 4.82 | 18.5 | 0.277 | 0.2908 | 0.3 |
| 45 | 4.93 | 18.5 | 0.302 | 0.3015 | 0.4 |
| 46 | 4.98 | 18.5 | 0.336 | 0.2840 | 0.5 |
| 47 | 5.08 | 18.4 | 0.399 | 0.2900 | 0.6 |
| 48 | 5.18 | 18.4 | 0.301 | 0.2907 | 0.4 |
| 49 | 5.31 | 18.3 | 0.328 | 0.3139 | 0.5 |
| 50 | 5.41 | 18.3 | 0.464 | 0.3171 | 0.9 |
| 51 | 5.59 | 18.2 | 0.473 | 0.3134 | 0.9 |
| 52 | 5.68 | 18.2 | 0.348 | 0.3048 | 0.5 |
| 53 | 5.86 | 18.1 | 0.319 | 0.2979 | 0.5 |
| 54 | 5.92 | 18.1 | 0.289 | 0.2946 | 0.3 |
| 55 | 6.02 | 18.0 | 0.280 | 0.3009 | 0.3 |
| 56 | 6.13 | 18.0 | 0.386 | 0.3213 | 0.5 |
| 57 | 6.25 | 17.9 | 0.378 | 0.3281 | 0.5 |
| 58 | 6.33 | 17.9 | 0.302 | 0.3228 | 0.4 |
| 59 | 6.50 | 17.8 | 0.351 | 0.3194 | 0.4 |
| 60 | 6.57 | 17.8 | 0.326 | 0.3233 | 0.4 |
| 61 | 6.68 | 17.7 | 0.387 | 0.3210 | 0.6 |
| 62 | 6.76 | 17.7 | 0.391 | 0.3120 | 0.6 |
| 63 | 6.90 | 17.6 | 0.278 | 0.3145 | 0.3 |
| 64 | 6.95 | 17.6 | 0.296 | 0.3108 | 0.3 |
| 65 | 7.07 | 17.5 | 0.292 | 0.3323 | 0.3 |
| 66 | 7.13 | 17.5 | 0.325 | 0.3308 | 0.4 |
| 67 | 7.23 | 17.4 | 0.381 | 0.3228 | 0.5 |
| 68 | 7.30 | 17.4 | 0.316 | 0.3245 | 0.4 |
| 69 | 7.40 | 17.4 | 0.294 | 0.3187 | 0.3 |
| 70 | 7.45 | 17.3 | 0.302 | 0.3188 | 0.3 |
| 71 | 7.57 | 17.3 | 0.384 | 0.3179 | 0.5 |
| 72 | 7.63 | 17.2 | 0.376 | 0.3297 | 0.5 |
| 73 | 7.77 | 17.2 | 0.277 | 0.3319 | 0.3 |
| 74 | 7.81 | 17.1 | 0.327 | 0.3267 | 0.4 |
| 75 | 7.94 | 17.1 | 0.374 | 0.3135 | 0.5 |
| 76 | 8.00 | 17.0 | 0.321 | 0.3225 | 0.3 |
| 77 | 8.11 | 17.0 | 0.367 | 0.2945 | 0.6 |
| 78 | 8.17 | 16.9 | 0.345 | 0.2838 | 0.4 |
| 79 | 8.33 | 16.8 | 0.289 | 0.3565 | 0.2 |
| 80 | 8.42 | 16.8 | 0.398 | 0.3485 | 0.5 |
| 81 | 8.52 | 16.7 | 0.339 | 0.3620 | 0.4 |
| 82 | 8.57 | 16.7 | 0.348 | 0.3804 | 0.3 |
| 83 | 8.73 | 16.6 | 0.214 | 0.4075 | 0.1 |
| 84 | 8.78 | 16.6 | 0.287 | 0.3964 | 0.2 |
| 85 | 8.92 | 16.5 | 0.258 | 0.3443 | 0.2 |
| 86 | 8.95 | 16.5 | 0.260 | 0.3110 | 0.2 |
| 87 | 9.02 | 16.4 | 0.085 | 0.1597 | 0.1 |
| 88 | 9.04 | 16.4 | 0.123 | 0.1751 | 0.1 |
| 89 | 9.11 | 16.4 | 0.210 | 0.3698 | 0.1 |
| 90 | 9.17 | 16.3 | 0.181 | 0.4017 | 0.1 |
| 91 | 9.24 | 16.3 | 0.171 | 0.3608 | 0.1 |
| 92 | 9.29 | 16.3 | 0.268 | 0.3726 | 0.2 |
| 93 | 9.38 | 16.2 | 0.213 | 0.3976 | 0.1 |
| 94 | 9.43 | 16.2 | 0.272 | 0.4149 | 0.2 |
| 95 | 9.51 | 16.1 | 0.383 | 0.4253 | 0.4 |
| 96 | 9.59 | 16.1 | 0.505 | 0.4682 | 0.6 |
| 97 | 9.94 | 15.8 | 0.343 | 0.5479 | 0.2 |
| 98 | 10.04 | 15.8 | 0.428 | 0.5653 | 0.3 |
| 99 | 10.36 | 15.6 | 0.331 | 0.5717 | 0.2 |
| 100 | 10.42 | 15.5 | 0.342 | 0.5784 | 0.2 |
| 101 | 10.60 | 15.4 | 0.561 | 0.5390 | 0.5 |
| 102 | 10.72 | 15.3 | 0.574 | 0.5209 | 0.6 |
| 103 | 11.12 | 15.1 | 0.285 | 0.5218 | 0.2 |
| 104 | 11.21 | 15.0 | 0.179 | 0.4963 | 0.1 |
| 105 | 11.36 | 14.9 | 0.354 | 0.4789 | 0.3 |
| 106 | 11.40 | 14.9 | 0.324 | 0.4816 | 0.2 |
| 107 | 11.64 | 14.7 | 0.285 | 0.4694 | 0.2 |
| 108 | 11.70 | 14.7 | 0.249 | 0.4876 | 0.1 |
| 109 | 12.45 | 14.1 | 0.341 | 0.5539 | 0.2 |
| 110 | 12.55 | 14.1 | 0.260 | 0.4885 | 0.1 |
| 111 | 13.49 | 13.4 | 0.800 | 0.8568 | 0.7 |
| 112 | 13.69 | 13.3 | 1.098 | 0.8515 | 1.2 |
| 113 | 14.47 | 12.7 | 0.214 | 0.6772 | 0.1 |
| 114 | 14.59 | 12.6 | 0.419 | 0.7113 | 0.2 |
| 115 | 15.07 | 12.3 | 0.231 | 0.5696 | 0.1 |
| 116 | 15.16 | 12.2 | 0.227 | 0.5637 | 0.1 |
| 117 | 15.35 | 12.1 | 0.340 | 0.5010 | 0.2 |
| 118 | 15.39 | 12.0 | 0.270 | 0.4847 | 0.1 |
| 119 | 15.62 | 11.9 | 0.254 | 0.4893 | 0.1 |
| 120 | 15.72 | 11.8 | 0.348 | 0.5237 | 0.2 |
| 121 | 15.95 | 11.6 | 0.401 | 0.5572 | 0.2 |
| 122 | 16.02 | 11.6 | 0.350 | 0.5207 | 0.2 |
| 123 | 16.44 | 11.3 | 0.634 | 0.4326 | 0.7 |
| 124 | 16.52 | 11.2 | 0.691 | 0.4452 | 0.9 |
| 125 | 16.71 | 11.1 | 0.352 | 0.4579 | 0.2 |
| 126 | 16.80 | 11.0 | 0.373 | 0.4590 | 0.2 |
| 127 | 16.99 | 10.9 | 0.352 | 0.5206 | 0.2 |
| 128 | 17.08 | 10.8 | 0.372 | 0.5263 | 0.2 |
| 129 | 17.44 | 10.6 | 0.922 | 0.4724 | 1.4 |
| 130 | 17.73 | 10.4 | 0.433 | 0.4368 | 0.3 |
| 131 | 18.41 | 9.9 | 1.102 | 0.4091 | 2.1 |
| 132 | 18.69 | 9.7 | 0.773 | 0.4393 | 0.9 |
| 133 | 18.98 | 9.5 | 0.138 | 0.1381 | 0.1 |
| 134 | 19.04 | 9.5 | 0.187 | 0.1133 | 0.2 |
| 135 | 19.20 | 9.4 | 0.400 | 0.4352 | 0.2 |
| 136 | 19.32 | 9.3 | 0.424 | 0.5028 | 0.2 |
| 137 | 19.59 | 9.1 | 0.445 | 0.5083 | 0.2 |
| 138 | 19.76 | 9.0 | 0.393 | 0.4571 | 0.2 |
| 139 | 19.97 | 8.9 | 0.432 | 0.5110 | 0.2 |
| 140 | 20.25 | 8.7 | 0.499 | 0.4469 | 0.3 |
| 141 | 20.63 | 8.4 | 0.060 | 0.1308 | 0.0 |
| 142 | 20.65 | 8.4 | 0.067 | 0.1438 | 0.0 |
| 143 | 21.75 | 7.7 | 0.223 | 0.0400 | 0.6 |
| 144 | 21.80 | 7.7 | 0.312 | 0.0409 | 1.3 |
| 145 | 22.06 | 7.6 | 0.445 | 0.0407 | 2.8 |
| 146 | 22.24 | 7.4 | 0.202 | 0.0495 | 0.4 |
| 147 | 24.41 | 6.2 | 0.176 | 0.1531 | 0.1 |
| 148 | 24.48 | 6.2 | 0.178 | 0.1587 | 0.1 |
| 149 | 25.39 | 5.7 | 0.141 | 0.1022 | 0.1 |
| 150 | 25.43 | 5.7 | 0.153 | 0.1076 | 0.1 |

The heat capacity comes to 2.35 MJ/(m³ K), and the last column to 0.194 W/(m K). The mean mode moves at 0.39 km/s and has a width of 0.32 THz, against a mean spacing between branches of 25.48/150 = 0.17 THz. Weighted by the particle conductivity, the median speed is 1.15 km/s, the median lifetime 1.8 ps and the median mean free path 1.6 nm.

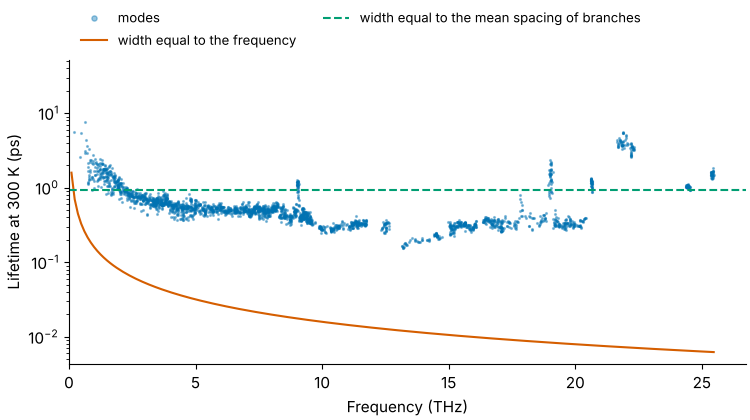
The lifetimes at 300 K of 2,500 modes of S155, picked at random from the mesh's distinct wave vectors. Modes below the dashed line overlap their neighbours, as do some above it where branches crowd. Below the solid line a mode would hardly oscillate, and none of those drawn lies there.

#### The conductivity

Conductivities are in W/(m K). x, y and z are the Cartesian axes in which the conventional cell's unit vectors are a = (−1.000, 0.000, 0.000), b = (0.000, 1.000, −0.001), c = (0.226, −0.001, −0.974).

| T (K) | xx | yy | zz | yz | xz | xy | Mean as particles | Mean between branches | Mean in total | Width ÷ frequency, capped at 100%, mean by heat capacity |
| --- | --- | --- | --- | --- | --- | --- | --- | --- | --- | --- |
| 50 | 1.506 | 1.091 | 1.178 | 0.000 | 0.177 | 0.000 | 1.124 | 0.134 | 1.258 | 1.0% |
| 100 | 0.838 | 0.704 | 0.779 | 0.000 | 0.134 | 0.000 | 0.531 | 0.243 | 0.774 | 2.0% |
| 150 | 0.714 | 0.654 | 0.735 | 0.000 | 0.134 | 0.000 | 0.359 | 0.342 | 0.701 | 2.9% |
| 200 | 0.683 | 0.658 | 0.739 | 0.000 | 0.136 | 0.000 | 0.276 | 0.417 | 0.693 | 3.7% |
| 300 | 0.677 | 0.688 | 0.761 | 0.000 | 0.135 | 0.000 | 0.194 | 0.514 | 0.709 | 5.3% |
| 400 | 0.683 | 0.713 | 0.778 | 0.000 | 0.129 | 0.000 | 0.151 | 0.573 | 0.725 | 6.9% |
| 500 | 0.689 | 0.731 | 0.791 | 0.000 | 0.121 | 0.000 | 0.124 | 0.613 | 0.737 | 8.5% |
| 600 | 0.697 | 0.745 | 0.801 | 0.000 | 0.114 | 0.000 | 0.105 | 0.643 | 0.748 | 10.1% |
| 750 | 0.709 | 0.764 | 0.813 | 0.000 | 0.102 | 0.000 | 0.085 | 0.677 | 0.762 | 12.5% |
| 900 | 0.721 | 0.780 | 0.823 | 0.000 | 0.092 | 0.000 | 0.071 | 0.704 | 0.775 | 15.0% |

At 300 K the principal values are 0.578, 0.688 and 0.860, and the terms between branches give 73% of the mean. From 300 to 600 K the mean goes as T to the power 0.08, where particles with a classical heat capacity would give −1. The value at 50 K hangs on few modes, and is the least sure.

With the heat capacity C, the mean conductivity gives the diffusivity κ/C, which sets how fast a change of temperature spreads, and the effusivity √(κC), which sets how much heat a surface takes up.

| T (K) | κ (W/(m K)) | C (MJ/(m³ K)) | Diffusivity (mm²/s) | Effusivity (W √s/(m² K)) |
| --- | --- | --- | --- | --- |
| 100 | 0.774 | 1.16 | 0.665 | 950 |
| 300 | 0.709 | 2.35 | 0.302 | 1290 |
| 600 | 0.748 | 2.74 | 0.273 | 1430 |

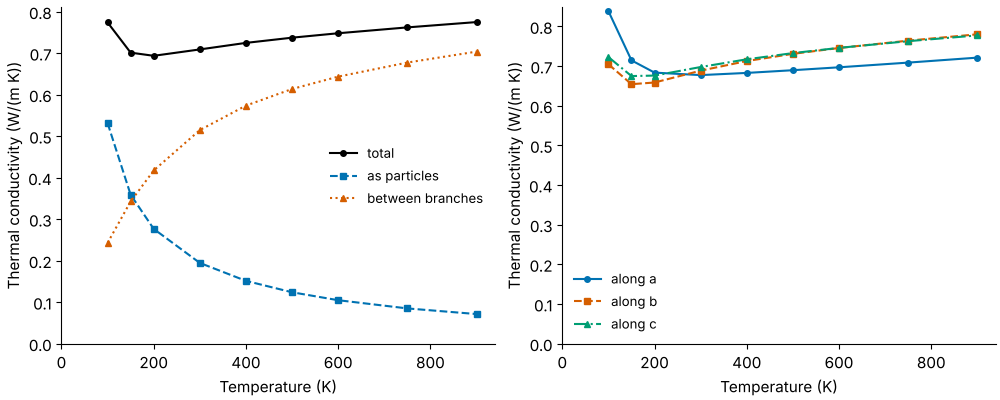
The lattice's thermal conductivity of S155, from the first run (on a mesh, with Lorentzian lines), as the mean over directions with its two parts (left), and in total along the conventional cell's axes (right).

#### Which phonons carry it

| Frequency (THz) | Particle conductivity at 300 K (mW/(m K)) |
| --- | --- |
| 0.00 to 1.27 | 99.3 |
| 1.27 to 2.55 | 32.2 |
| 2.55 to 3.82 | 16.0 |
| 3.82 to 5.10 | 7.4 |
| 5.10 to 6.37 | 5.7 |
| 6.37 to 7.64 | 5.5 |
| 7.64 to 8.92 | 4.7 |
| 8.92 to 10.19 | 2.8 |
| 10.19 to 11.47 | 2.2 |
| 11.47 to 12.74 | 0.6 |
| 12.74 to 14.01 | 1.6 |
| 14.01 to 15.29 | 0.7 |
| 15.29 to 16.56 | 2.2 |
| 16.56 to 17.83 | 3.0 |
| 17.83 to 19.11 | 3.5 |
| 19.11 to 20.38 | 1.4 |
| 20.38 to 21.66 | 0.1 |
| 21.66 to 22.93 | 5.2 |
| 22.93 to 24.20 | 0.0 |
| 24.20 to 25.48 | 0.3 |

| Mean free path up to (nm) | Share of the particle conductivity |
| --- | --- |
| 0.12 | 1.9% |
| 0.24 | 11.8% |
| 0.48 | 25.1% |
| 0.96 | 39.8% |
| 1.9 | 52.1% |
| 3.9 | 61.1% |
| 7.7 | 67.7% |
| 15 | 86.5% |

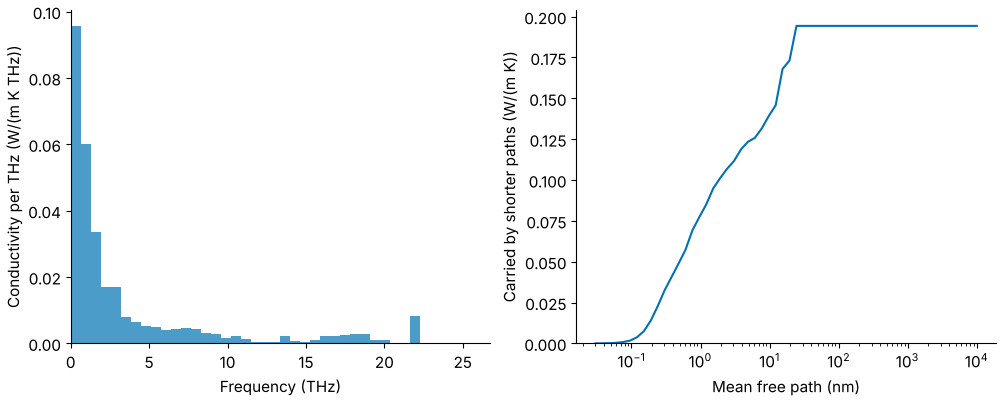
Which phonons of S155 carry the particle part of the conductivity at 300 K, by frequency (left) and accumulated over mean free path (right). Half of it comes from under 1.2 THz, and half from paths shorter than 1.6 nm.

Walls a distance L apart add a rate of about v/L to each mode. This is the mean conductivity with them, taking the terms between branches as unchanged, beside that of an isotopically pure crystal.

| T (K) | Large crystal | L = 10 nm | L = 30 nm | L = 100 nm | L = 1,000 nm | No isotopes |
| --- | --- | --- | --- | --- | --- | --- |
| 100 | 0.774 | 0.503 | 0.596 | 0.685 | 0.761 | 0.774 |
| 300 | 0.709 | 0.657 | 0.682 | 0.698 | 0.708 | 0.710 |
| 600 | 0.748 | 0.730 | 0.740 | 0.745 | 0.747 | 0.748 |

#### Convergence

At 300 K, as means over directions in W/(m K):

| Run | Wave vectors | Range of the constants (Å) | As particles | Between branches | Total |
| --- | --- | --- | --- | --- | --- |
| Main | 84 | 5.21 | 0.194 | 0.514 | 0.709 |
| Coarser mesh | 36 | 5.21 | 0.175 | 0.508 | 0.683 |
| Coarser mesh and shorter range | 36 | 4.28 | 0.185 | 0.507 | 0.691 |

The runs' differences give an error bar on the mean at 300 K. Where the finer mesh gives more, what a mesh misses is taken to go as its spacing.

| Source | Arithmetic | Change (W/(m K)) |
| --- | --- | --- |
| Mesh, carried on to an endless one | (0.709 − 0.683)/(∛(84/36) − 1) | 0.080 |
| Range of the constants | 0.691 − 0.683 | 0.008 |

The root of the sum of their squares is 0.080 W/(m K).

A finite mesh misses the longest sound waves, and relaxation times treat collisions that keep the crystal momentum as if they resisted the flow. Both tend to make the value too low, and leaving out four-phonon scattering and defects makes it too high.

### The polymorph's values

At 300 K the mean is 0.71 ± 0.08 W/(m K). That bar is the mean's alone, and covers the mesh and the range of the third-order constants, but those constants weren't tested against DFT for S155. It doesn't cover the harmonic supercell's size, four-phonon scattering, the shift of frequencies with temperature or defects, which may matter more.

At 300 K S155 conducts 0.677, 0.688 and 0.697 W/(m K) along its conventional axes a, b and c. Half of its particle part comes from mean free paths under 1.6 nm, and grains of 30 nm would bring the mean down to 0.682 W/(m K).

For these phonons DFT's structure of S155 was relaxed afresh in the learned potential, which changed it by 2.0% in volume and up to 0.36 Å in an atom's place. The phonons are those of the result, which can differ from the search's structure too. With the force constants interpolated between the supercell's own wave vectors, S155 has imaginary modes down to 0.03i THz, which are left out of any sum that meets them. They may be artefacts of that interpolation. The potential has no spins, so magnetic order, its heat capacity and its coupling to the lattice are left out. In S155 50% of the rms force at 600 K isn't harmonic, so its values at that temperature and above are rough. For F in S155 40% of the rms force isn't harmonic at 300 K, so that element's motion is rough from there. No separate long-range electric term is added to the phonons, so the splitting of longitudinal from transverse optical modes is missing at Γ and rough near it. The values are for a perfect crystal, and assume that the phase survives at each temperature.

The terms between branches here have Lorentzian lines, which overstate the pairs of modes that lie far apart in frequency. A rough test took the modes as damped oscillators instead, with 16 wave vectors, a small supercell and the widths found before. At 300 K it lowers the mean conductivity of S155 by 8%, or 10% in the worst direction. So the values with Lorentzians are probably too high by about that much, which their bars don't cover.

Further known sources of error: the mesh of k-points or wave vectors.

## Inelastic neutron scattering of polymorph S155

The phonons here are calculated in the learned interatomic potential that was used for the structure search.

A neutron that creates a phonon loses that phonon's energy, so the scattering at each momentum transfer Q maps the spectrum. For one mode of angular frequency ω and eigenvector e, the strength is |Σ b·exp(−Q·U·Q/2)·(Q·e)/√m|²·(n + 1)·ħ/(2ω). Σ runs over the primitive cell's N atoms, b is the natural element's coherent scattering length in pymatgen's table, U the atom's mean square displacement, m its mass and n the mode's occupation. The dynamical matrix is taken at Q with the atoms' positions in its phases, so e already holds the phase factor through which the atoms interfere. S(Q, E) is the sum of the strengths in an energy bin, averaged over the directions of Q, and divided by N and by the bin's width. Modes under 0.1 THz are left out.

### Polymorph S155

The phonons are the learned potential's, from a supercell of 400 atoms. In each of 40 shells of Q, 0.25 1/Å thick, 100 vectors were drawn at random. The table gives S(Q, E) in thousandths of fm² per meV and atom, averaged over ranges of Q in 1/Å. Empty rows are skipped. Below the optical modes the scattering comes from few of the vectors, and is the least sure. Warming fills the low modes, but its thermal factor also weakens every one-phonon line, so the warm spectrum can lie under the cold one at high energies.

| Energy (meV) | 20 K, Q 0 to 2 | 20 K, Q 2 to 4 | 20 K, Q 4 to 6 | 20 K, Q 6 to 8 | 20 K, Q 8 to 10 | 300 K, Q 2 to 10 |
| --- | --- | --- | --- | --- | --- | --- |
| 0.0 to 2.6 | 0.9 | 13.6 | 39.3 | 72.0 | 104.5 | 235.1 |
| 2.6 to 5.2 | 3.3 | 58.9 | 137.8 | 213.5 | 279.6 | 376.7 |
| 5.2 to 7.8 | 3.5 | 63.8 | 154.1 | 241.8 | 324.4 | 288.2 |
| 7.8 to 10.4 | 2.5 | 45.5 | 106.5 | 171.9 | 233.8 | 158.9 |
| 10.4 to 13.0 | 1.7 | 31.2 | 75.3 | 122.3 | 172.3 | 107.1 |
| 13.0 to 15.7 | 2.0 | 33.4 | 81.1 | 132.6 | 179.9 | 98.1 |
| 15.7 to 18.3 | 2.4 | 34.2 | 80.0 | 129.8 | 181.1 | 83.2 |
| 18.3 to 20.9 | 2.3 | 28.4 | 68.6 | 113.6 | 157.3 | 70.7 |
| 20.9 to 23.5 | 1.6 | 15.7 | 38.4 | 67.2 | 91.4 | 38.6 |
| 23.5 to 26.1 | 1.7 | 16.1 | 41.0 | 67.7 | 91.4 | 38.2 |
| 26.1 to 28.7 | 2.1 | 15.8 | 38.5 | 67.5 | 92.7 | 33.5 |
| 28.7 to 31.3 | 2.8 | 16.9 | 42.3 | 75.3 | 100.0 | 34.1 |
| 31.3 to 33.9 | 2.6 | 13.6 | 33.2 | 60.3 | 82.0 | 25.4 |
| 33.9 to 36.5 | 2.8 | 11.3 | 28.3 | 50.6 | 71.3 | 20.5 |
| 36.5 to 39.1 | 4.9 | 17.7 | 44.2 | 79.7 | 112.8 | 31.4 |
| 39.1 to 41.7 | 1.5 | 5.1 | 14.1 | 26.1 | 36.2 | 11.8 |
| 41.7 to 44.4 | 1.0 | 4.8 | 13.0 | 23.6 | 34.1 | 11.4 |
| 44.4 to 47.0 | 0.9 | 3.9 | 10.6 | 19.2 | 27.5 | 9.2 |
| 47.0 to 49.6 | 0.8 | 3.7 | 9.5 | 16.5 | 24.1 | 8.2 |
| 49.6 to 52.2 | 0.4 | 1.9 | 5.1 | 9.3 | 13.4 | 4.5 |
| 52.2 to 54.8 | 0.1 | 0.4 | 1.3 | 2.5 | 3.6 | 1.2 |
| 54.8 to 57.4 | 0.1 | 1.4 | 4.0 | 6.6 | 9.4 | 3.3 |
| 57.4 to 60.0 | 0.2 | 1.7 | 4.1 | 7.2 | 10.1 | 3.5 |
| 60.0 to 62.6 | 0.3 | 2.7 | 6.6 | 11.6 | 16.9 | 5.6 |
| 62.6 to 65.2 | 0.5 | 4.4 | 11.4 | 19.9 | 28.3 | 9.2 |
| 65.2 to 67.8 | 0.3 | 2.6 | 6.5 | 11.4 | 16.9 | 5.1 |
| 67.8 to 70.4 | 0.5 | 4.0 | 10.7 | 17.8 | 28.1 | 7.8 |
| 70.4 to 73.1 | 0.3 | 2.2 | 5.3 | 9.7 | 13.6 | 4.1 |
| 73.1 to 75.7 | 0.1 | 0.9 | 2.5 | 3.5 | 6.3 | 1.8 |
| 75.7 to 78.3 | 0.3 | 1.4 | 3.8 | 6.9 | 10.6 | 3.1 |
| 78.3 to 80.9 | 0.8 | 3.9 | 10.3 | 17.6 | 25.1 | 6.4 |
| 80.9 to 83.5 | 0.7 | 2.2 | 5.7 | 11.3 | 15.1 | 4.6 |
| 83.5 to 86.1 | 0.8 | 2.1 | 5.5 | 10.7 | 15.7 | 3.3 |
| 88.7 to 91.3 | 0.3 | 1.9 | 4.8 | 7.7 | 11.7 | 2.1 |
| 91.3 to 93.9 | 0.2 | 1.1 | 2.6 | 4.3 | 6.2 | 1.2 |
| 99.1 to 101.8 | 0.2 | 1.0 | 2.6 | 4.6 | 5.9 | 1.2 |
| 104.4 to 107.0 | 0.2 | 1.0 | 2.7 | 4.7 | 6.5 | 1.7 |

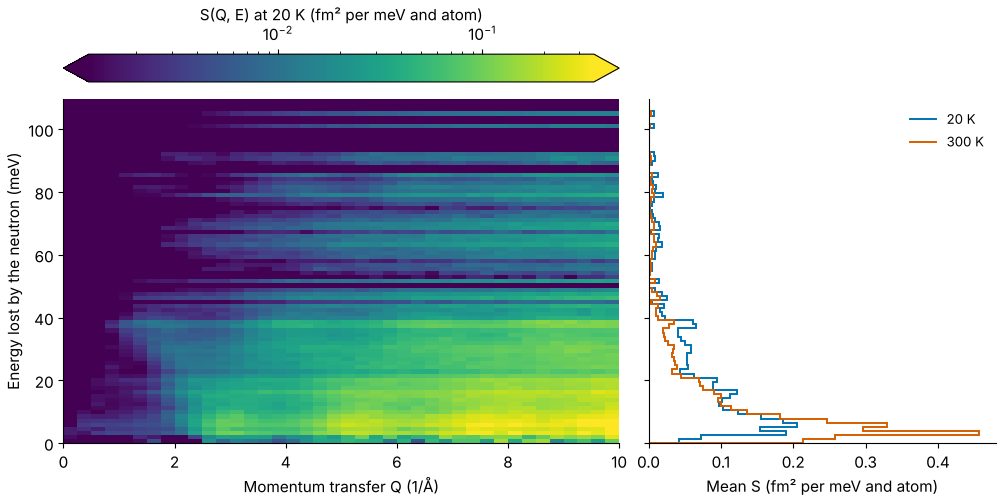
The coherent one-phonon scattering by a powder of S155 at 20 K (left, on a logarithmic scale), and its mean over Q from 2 to 10 1/Å at two temperatures (right). The speckle comes from sampling 100 vectors in each shell of Q.

These are the peaks of the mean spectrum at 20 K. A peak is a bin, 1.30 meV wide, that stands over three combined standard errors above the dip between it and any higher one. The search starts after the first bin that lies wholly above 0.1 THz, and at most the ten highest are listed.

| Energy (meV) | THz | S (fm² per meV and atom) | Standard error of S over ten batches of directions |
| --- | --- | --- | --- |
| 3.3 | 0.79 | 0.1903 | ±0.0039 |
| 5.9 | 1.42 | 0.2056 | ±0.0023 |
| 16.3 | 3.94 | 0.1229 | ±0.0013 |
| 20.2 | 4.89 | 0.0950 | ±0.0009 |
| 30.7 | 7.41 | 0.0590 | ±0.0004 |
| 37.2 | 8.99 | 0.0653 | ±0.0005 |
| 43.7 | 10.57 | 0.0215 | ±0.0003 |
| 46.3 | 11.20 | 0.0256 | ±0.0002 |
| 63.3 | 15.30 | 0.0184 | ±0.0002 |
| 78.9 | 19.08 | 0.0196 | ±0.0003 |

### Limits

As a test, six supercells were drawn from the harmonic phonons' own distribution of displacements, with zero-point motion. This is the rms force that the harmonic constants miss in them, as a share of the whole, at the first of 100, 300 and 600 K where it passes 40%. A large share need not shift an element's mean frequency much.

| T (K) | All atoms of S155 | F | V | Sb | Ce |
| --- | --- | --- | --- | --- | --- |
| 300 | 37% | 40% | 33% | 30% | 35% |
| 600 | 50% | 54% | 44% | 40% | 51% |

The bars cover the sampling alone. Incoherent scattering, absorption, scattering by several phonons and the modes' widths are left out, as is which Q and E an instrument can reach. For these phonons DFT's structure of S155 was relaxed afresh in the learned potential, which changed it by 2.0% in volume and up to 0.36 Å in an atom's place. The phonons are those of the result, which can differ from the search's structure too. With the force constants interpolated between the supercell's own wave vectors, S155 has imaginary modes down to 0.03i THz, which are left out of any sum that meets them. They may be artefacts of that interpolation. In S155 50% of the rms force at 600 K isn't harmonic, so its values at that temperature and above are rough. For F in S155 40% of the rms force isn't harmonic at 300 K, so that element's motion is rough from there. No separate long-range electric term is added to the phonons, so the splitting of longitudinal from transverse optical modes is missing at Γ and rough near it. The potential has no spins, and magnetic scattering is left out.

## Powder patterns and thermal motion of polymorph S155

DFT here is VASP in r²SCAN+rVV10.

The phonons here are calculated in the learned interatomic potential that was used for the structure search.

A powder pattern is how a laboratory would recognise the phase. The lines' places follow from the cell by Bragg's law, λ = 2d sin θ, and their strengths from the structure factor F = Σ f·exp(−2π² g·U·g)·exp(2πi g·r), summed over the atoms. Here g is the reciprocal vector of length 1/d, r an atom's place, U its tensor of mean square displacements, and f its scattering strength. For X-rays f starts at the atomic number and falls with sin θ/λ, and for neutrons it's a fixed length, which doesn't grow with the atomic number. Both come from standard tables for neutral, natural atoms. The wavelength is set to λ = 1.5406 Å (copper Kα₁) throughout.

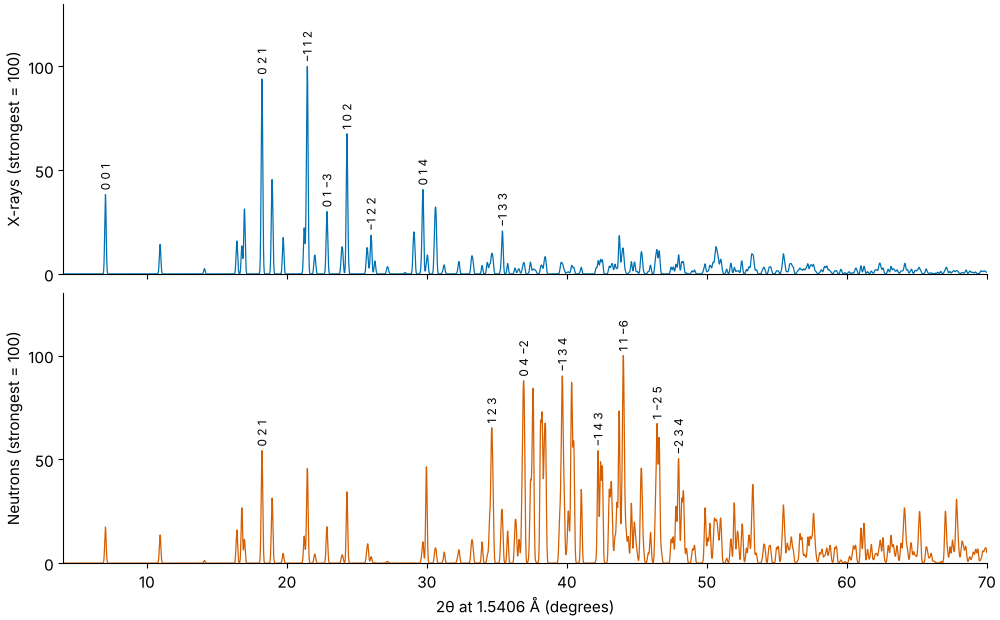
The calculated powder pattern of S155, for X-rays (top) and neutrons (bottom). Lines are given a full width of 0.12°, and some strong peaks are labelled, in the conventional cell of S155, by the reflection that adds the most at their top.

### Polymorph S155

DFT's static cell, in P1, has a = 5.333, b = 10.456 and c = 12.730 Å, with α = 90.1°, β = 101.6° and γ = 90.2°. The thermal strain comes from the learned potential's phonons in twelve strained cells. To first order it is the elastic compliance times Σ E·γ/V, where E is a mode's energy with its zero-point part, γ its Grüneisen tensor and V the volume. At 300 K that gives 0.12%, 0.94% and 0.66% along a, b and c. The cell then has a = 5.340, b = 10.554 and c = 12.813 Å, with α = 90.1°, β = 101.9° and γ = 90.2°, which is 1.6% larger in volume. The fractional coordinates are left as DFT's.

#### Thermal motion

An atom of mass m has U = Σ E·e·e*/(m·ω²), averaged over the mesh's wave vectors and summed over the branches, where E is a mode's energy with its zero-point part and e the atom's part of its eigenvector. These come from the learned potential's harmonic phonons, on a mesh of 12×6×4. A finite mesh misses a little of the longest waves' motion. At 300 K the distinct sites have the following, in Å², with B = 8π²U for the mean.

| Element and Wyckoff letter | x | y | z | Least U | Middle | Greatest | Mean U | B |
| --- | --- | --- | --- | --- | --- | --- | --- | --- |
| F a | 0.5721 | 0.8164 | 0.1146 | 0.0184 | 0.0410 | 0.0447 | 0.0347 | 2.74 |
| F a | 0.2672 | 0.5493 | 0.9356 | 0.0160 | 0.0419 | 0.0625 | 0.0401 | 3.17 |
| F a | 0.0858 | 0.1830 | 0.6465 | 0.0103 | 0.0184 | 0.0467 | 0.0252 | 1.99 |
| F a | 0.9149 | 0.6781 | 0.3532 | 0.0103 | 0.0184 | 0.0466 | 0.0251 | 1.98 |
| F a | 0.4347 | 0.0471 | 0.2122 | 0.0145 | 0.0354 | 0.0801 | 0.0433 | 3.42 |
| F a | 0.5576 | 0.5505 | 0.7852 | 0.0145 | 0.0354 | 0.0800 | 0.0433 | 3.42 |
| F a | 0.6581 | 0.7410 | 0.5208 | 0.0091 | 0.0179 | 0.0322 | 0.0197 | 1.56 |
| F a | 0.3496 | 0.2402 | 0.4784 | 0.0091 | 0.0180 | 0.0322 | 0.0197 | 1.56 |
| F a | 0.4308 | 0.3202 | 0.8864 | 0.0184 | 0.0410 | 0.0447 | 0.0347 | 2.74 |
| F a | 0.9363 | 0.7089 | 0.0325 | 0.0163 | 0.0379 | 0.0578 | 0.0373 | 2.95 |
| F a | 0.6076 | 0.4899 | 0.3754 | 0.0093 | 0.0126 | 0.0252 | 0.0157 | 1.24 |
| F a | 0.3952 | 0.9912 | 0.6273 | 0.0093 | 0.0126 | 0.0253 | 0.0157 | 1.24 |
| F a | 0.0609 | 0.2110 | 0.9640 | 0.0163 | 0.0379 | 0.0578 | 0.0373 | 2.94 |
| F a | 0.1043 | 0.9349 | 0.9872 | 0.0225 | 0.0440 | 0.0639 | 0.0435 | 3.43 |
| F a | 0.6941 | 0.5585 | 0.1722 | 0.0115 | 0.0273 | 0.0465 | 0.0284 | 2.24 |
| F a | 0.7452 | 0.0599 | 0.7718 | 0.0103 | 0.0163 | 0.0299 | 0.0189 | 1.49 |
| F a | 0.8587 | 0.3998 | 0.5989 | 0.0131 | 0.0175 | 0.0257 | 0.0187 | 1.48 |
| F a | 0.1421 | 0.8984 | 0.4019 | 0.0130 | 0.0175 | 0.0257 | 0.0187 | 1.48 |
| F a | 0.3954 | 0.3712 | 0.0929 | 0.0090 | 0.0303 | 0.0382 | 0.0258 | 2.04 |
| F a | 0.6002 | 0.8750 | 0.9104 | 0.0090 | 0.0303 | 0.0382 | 0.0259 | 2.04 |
| F a | 0.3259 | 0.3148 | 0.2733 | 0.0100 | 0.0156 | 0.0287 | 0.0181 | 1.43 |
| F a | 0.1980 | 0.8288 | 0.7572 | 0.0094 | 0.0151 | 0.0267 | 0.0171 | 1.35 |
| F a | 0.8992 | 0.4371 | 0.0144 | 0.0224 | 0.0440 | 0.0640 | 0.0435 | 3.43 |
| F a | 0.7427 | 0.0473 | 0.0696 | 0.0160 | 0.0419 | 0.0625 | 0.0401 | 3.17 |
| F a | 0.8008 | 0.3288 | 0.2461 | 0.0094 | 0.0151 | 0.0267 | 0.0171 | 1.35 |
| F a | 0.2929 | 0.0603 | 0.8227 | 0.0115 | 0.0273 | 0.0465 | 0.0284 | 2.24 |
| F a | 0.4427 | 0.5270 | 0.5761 | 0.0117 | 0.0209 | 0.0308 | 0.0211 | 1.67 |
| F a | 0.5647 | 0.0247 | 0.4248 | 0.0117 | 0.0209 | 0.0308 | 0.0211 | 1.67 |
| F a | 0.0913 | 0.1124 | 0.3107 | 0.0105 | 0.0178 | 0.0257 | 0.0180 | 1.42 |
| F a | 0.9138 | 0.6131 | 0.6909 | 0.0105 | 0.0178 | 0.0257 | 0.0180 | 1.42 |
| F a | 0.2590 | 0.5602 | 0.2323 | 0.0103 | 0.0163 | 0.0298 | 0.0188 | 1.49 |
| F a | 0.6704 | 0.8140 | 0.7276 | 0.0100 | 0.0155 | 0.0287 | 0.0181 | 1.43 |
| F a | 0.8878 | 0.9462 | 0.5979 | 0.0096 | 0.0155 | 0.0209 | 0.0153 | 1.21 |
| F a | 0.1128 | 0.4447 | 0.4059 | 0.0096 | 0.0155 | 0.0209 | 0.0153 | 1.21 |
| F a | 0.1660 | 0.7363 | 0.5659 | 0.0097 | 0.0198 | 0.0335 | 0.0210 | 1.66 |
| F a | 0.8394 | 0.2330 | 0.4369 | 0.0096 | 0.0198 | 0.0336 | 0.0210 | 1.66 |
| F a | 0.0604 | 0.8821 | 0.1982 | 0.0109 | 0.0315 | 0.0747 | 0.0390 | 3.08 |
| F a | 0.9419 | 0.3880 | 0.8043 | 0.0109 | 0.0315 | 0.0746 | 0.0390 | 3.08 |
| F a | 0.5201 | 0.3111 | 0.6865 | 0.0113 | 0.0158 | 0.0261 | 0.0177 | 1.40 |
| F a | 0.4836 | 0.8103 | 0.3156 | 0.0113 | 0.0158 | 0.0261 | 0.0177 | 1.40 |
| V a | 0.4705 | 0.9523 | 0.7707 | 0.0084 | 0.0094 | 0.0121 | 0.0100 | 0.79 |
| V a | 0.5322 | 0.4518 | 0.2322 | 0.0084 | 0.0094 | 0.0121 | 0.0100 | 0.79 |
| V a | 0.3253 | 0.9665 | 0.3121 | 0.0085 | 0.0107 | 0.0204 | 0.0132 | 1.04 |
| V a | 0.6789 | 0.4680 | 0.6897 | 0.0085 | 0.0107 | 0.0204 | 0.0132 | 1.04 |
| V a | 0.9187 | 0.7815 | 0.6394 | 0.0077 | 0.0083 | 0.0113 | 0.0091 | 0.72 |
| V a | 0.0819 | 0.2804 | 0.3623 | 0.0076 | 0.0083 | 0.0113 | 0.0091 | 0.72 |
| Sb a | 0.8397 | 0.8776 | 0.0527 | 0.0096 | 0.0154 | 0.0234 | 0.0161 | 1.27 |
| Sb a | 0.1642 | 0.3799 | 0.9494 | 0.0096 | 0.0154 | 0.0234 | 0.0161 | 1.27 |
| Ce a | 0.7036 | 0.1552 | 0.5897 | 0.0074 | 0.0089 | 0.0119 | 0.0094 | 0.74 |
| Ce a | 0.2974 | 0.6548 | 0.4126 | 0.0074 | 0.0089 | 0.0118 | 0.0094 | 0.74 |

| T (K) | Mean U of F | Mean U of V | Mean U of Sb | Mean U of Ce |
| --- | --- | --- | --- | --- |
| 0 | 0.0050 | 0.0017 | 0.0016 | 0.0012 |
| 100 | 0.0101 | 0.0041 | 0.0056 | 0.0034 |
| 200 | 0.0178 | 0.0074 | 0.0108 | 0.0063 |
| 300 | 0.0259 | 0.0108 | 0.0161 | 0.0094 |
| 400 | 0.0342 | 0.0142 | 0.0214 | 0.0125 |
| 600 | 0.0509 | 0.0211 | 0.0321 | 0.0186 |
| 900 | 0.0760 | 0.0316 | 0.0481 | 0.0279 |

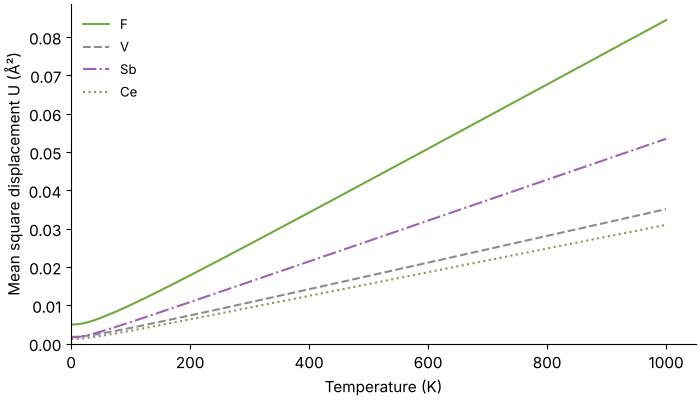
The harmonic mean square displacement along one direction in S155, averaged over directions and over each element's atoms. What remains at 0 K is zero-point motion.

#### The strongest X-ray line, worked through

For 1 0 2, d = 3.6611 Å, so 2θ = 24.29° and sin θ/λ = 0.1366 per Å. Each element's sum is over its atoms in the calculated cell of 50, and holds their phases and thermal factors.

| Element | f (electrons) | Sum, real part | Imaginary part |
| --- | --- | --- | --- |
| F | 7.78 | 4.303 | −0.221 |
| V | 19.13 | 4.480 | 0.105 |
| Sb | 44.92 | 1.829 | 0.047 |
| Ce | 50.48 | 1.441 | 0.025 |

Adding f times each sum gives |F| = 274.1 electrons. The line's strength is |F|² times the number of equivalent reflections, 2, times the Lorentz and polarisation factor (1 + cos²2θ)/(sin²θ·cos θ) = 42.3. Neutrons have the same form without the factor 1 + cos²2θ.

#### Lines

From 2θ = 3.1° to 70°, 540 distinct reflections reach 1% of the strongest for X-rays or for neutrons. These are the 150 strongest. Reflections that overlap are listed apart.

| h k l | d (Å) | 2θ (°) | Equivalents | X-ray F (electrons) | X-ray strength (strongest = 100) | Neutron F (fm) | Neutron strength (strongest = 100) |
| --- | --- | --- | --- | --- | --- | --- | --- |
| 0 0 1 | 12.5394 | 7.04 | 2 | 59.7 | 59.0 | 8.4 | 26.6 |
| 0 1 −2 | 5.3972 | 16.41 | 2 | 67.6 | 13.7 | 14.2 | 14.1 |
| 0 1 2 | 5.3834 | 16.45 | 2 | 66.0 | 13.0 | 13.3 | 12.5 |
| 0 2 0 | 5.2770 | 16.79 | 2 | 85.2 | 20.8 | 24.6 | 40.7 |
| 1 0 −1 | 5.2195 | 16.97 | 2 | 131.1 | 48.1 | 16.2 | 17.4 |
| 0 2 −1 | 4.8690 | 18.21 | 2 | 178.4 | 77.1 | 27.6 | 43.6 |
| 0 2 1 | 4.8588 | 18.24 | 2 | 180.3 | 78.4 | 28.1 | 45.2 |
| −1 1 1 | 4.6831 | 18.93 | 2 | 114.9 | 29.5 | 20.4 | 22.2 |
| 1 1 −1 | 4.6742 | 18.97 | 2 | 114.4 | 29.1 | 19.9 | 21.1 |
| 1 0 −2 | 4.4941 | 19.74 | 2 | 113.6 | 26.5 | 11.6 | 6.6 |
| 0 0 3 | 4.1798 | 21.24 | 2 | 138.6 | 33.9 | 21.6 | 19.8 |
| 1 −1 1 | 4.1503 | 21.39 | 2 | 132.7 | 30.6 | 15.1 | 9.6 |
| 1 1 1 | 4.1378 | 21.46 | 2 | 131.9 | 30.0 | 14.7 | 9.0 |
| −1 1 2 | 4.1363 | 21.47 | 2 | 184.0 | 58.4 | 26.7 | 29.7 |
| 1 1 −2 | 4.1333 | 21.48 | 2 | 183.3 | 57.8 | 26.4 | 28.9 |
| 0 1 −3 | 3.8900 | 22.84 | 2 | 131.7 | 26.3 | 20.7 | 15.9 |
| 0 1 3 | 3.8822 | 22.89 | 2 | 129.2 | 25.2 | 19.3 | 13.8 |
| 1 0 2 | 3.6611 | 24.29 | 2 | 274.1 | 100.0 | 39.8 | 51.9 |
| 1 −1 2 | 3.4635 | 25.70 | 2 | 101.0 | 12.1 | 13.9 | 5.7 |
| −1 2 2 | 3.4232 | 26.01 | 2 | 107.1 | 13.2 | 8.8 | 2.2 |
| 1 2 −2 | 3.4198 | 26.04 | 2 | 104.4 | 12.5 | 9.0 | 2.3 |
| 0 3 −2 | 3.0719 | 29.04 | 2 | 149.6 | 20.4 | 2.5 | 0.1 |
| 0 3 2 | 3.0642 | 29.12 | 2 | 149.6 | 20.3 | 1.0 | 0.0 |
| 0 1 −4 | 3.0075 | 29.68 | 2 | 146.4 | 18.7 | 14.5 | 4.7 |
| 0 1 4 | 3.0027 | 29.73 | 2 | 143.5 | 17.9 | 12.6 | 3.5 |
| 1 2 −3 | 3.0022 | 29.73 | 2 | 126.4 | 13.9 | 11.4 | 2.9 |
| −1 2 3 | 3.0021 | 29.74 | 2 | 126.0 | 13.8 | 11.4 | 2.9 |
| 1 0 3 | 2.9791 | 29.97 | 2 | 84.4 | 6.1 | 56.7 | 70.7 |
| 1 0 −4 | 2.9711 | 30.05 | 2 | 119.4 | 12.1 | 3.4 | 0.2 |
| 1 −3 0 | 2.9232 | 30.56 | 2 | 159.9 | 20.9 | 12.7 | 3.4 |
| −1 3 1 | 2.9205 | 30.59 | 2 | 137.5 | 15.4 | 14.8 | 4.7 |
| 1 3 −1 | 2.9140 | 30.66 | 2 | 139.7 | 15.9 | 15.1 | 4.8 |
| 1 3 0 | 2.9134 | 30.66 | 2 | 161.7 | 21.2 | 11.9 | 3.0 |
| 0 4 0 | 2.6385 | 33.95 | 2 | 97.9 | 6.2 | 29.9 | 15.6 |
| 1 −2 3 | 2.5988 | 34.48 | 2 | 102.5 | 6.6 | 43.3 | 31.8 |
| −2 1 1 | 2.5902 | 34.60 | 2 | 65.8 | 2.7 | 37.3 | 23.3 |
| 1 2 3 | 2.5896 | 34.61 | 2 | 100.0 | 6.2 | 46.3 | 36.1 |
| 2 1 −1 | 2.5864 | 34.65 | 2 | 67.1 | 2.8 | 39.5 | 26.2 |
| 0 4 −1 | 2.5835 | 34.69 | 2 | 95.6 | 5.7 | 39.7 | 26.4 |
| 0 4 1 | 2.5804 | 34.74 | 2 | 96.4 | 5.8 | 41.1 | 28.2 |
| 2 −1 0 | 2.5384 | 35.33 | 2 | 89.1 | 4.7 | 36.7 | 21.8 |
| 2 1 0 | 2.5341 | 35.39 | 2 | 89.2 | 4.7 | 34.5 | 19.1 |
| 0 0 5 | 2.5079 | 35.78 | 2 | 115.4 | 7.7 | 38.6 | 23.6 |
| 1 0 4 | 2.4733 | 36.29 | 2 | 86.8 | 4.2 | 38.9 | 23.3 |
| 1 0 −5 | 2.4674 | 36.38 | 2 | 30.9 | 0.5 | 39.7 | 24.2 |
| 2 0 −3 | 2.4538 | 36.59 | 2 | 73.6 | 3.0 | 33.8 | 17.4 |
| 0 1 −5 | 2.4415 | 36.78 | 2 | 45.1 | 1.1 | 41.6 | 26.0 |
| 0 1 5 | 2.4383 | 36.83 | 2 | 47.6 | 1.2 | 39.9 | 23.9 |
| 0 4 −2 | 2.4345 | 36.89 | 2 | 100.5 | 5.5 | 78.5 | 92.2 |
| 0 4 2 | 2.4294 | 36.97 | 2 | 103.8 | 5.8 | 74.2 | 81.9 |
| 1 1 −5 | 2.4033 | 37.39 | 2 | 90.6 | 4.3 | 41.0 | 24.5 |
| −1 1 5 | 2.4020 | 37.41 | 2 | 89.7 | 4.2 | 43.6 | 27.8 |
| 2 −1 1 | 2.3969 | 37.49 | 2 | 43.8 | 1.0 | 47.9 | 33.3 |
| 2 1 1 | 2.3927 | 37.56 | 2 | 42.9 | 1.0 | 48.2 | 33.6 |
| −2 1 3 | 2.3909 | 37.59 | 2 | 45.9 | 1.1 | 60.7 | 53.2 |
| 2 1 −3 | 2.3892 | 37.62 | 2 | 48.3 | 1.2 | 57.8 | 48.3 |
| 1 −4 0 | 2.3587 | 38.12 | 2 | 58.1 | 1.7 | 81.5 | 93.6 |
| 1 4 0 | 2.3519 | 38.24 | 2 | 58.6 | 1.7 | 84.5 | 100.0 |
| 0 3 −4 | 2.3439 | 38.37 | 2 | 60.0 | 1.8 | 56.4 | 44.3 |
| −2 2 2 | 2.3415 | 38.41 | 2 | 106.5 | 5.6 | 50.2 | 35.0 |
| 2 2 −2 | 2.3371 | 38.49 | 2 | 108.5 | 5.8 | 48.7 | 32.8 |
| 0 3 4 | 2.3371 | 38.49 | 2 | 57.2 | 1.6 | 57.1 | 45.1 |
| 1 −4 1 | 2.2810 | 39.47 | 2 | 21.5 | 0.2 | 43.6 | 25.1 |
| −1 4 2 | 2.2763 | 39.56 | 2 | 89.4 | 3.7 | 37.2 | 18.2 |
| 1 4 −2 | 2.2743 | 39.59 | 2 | 92.5 | 4.0 | 37.3 | 18.3 |
| 1 4 1 | 2.2727 | 39.62 | 2 | 21.3 | 0.2 | 42.5 | 23.7 |
| 1 3 −4 | 2.2707 | 39.66 | 2 | 66.5 | 2.1 | 56.3 | 41.6 |
| −1 3 4 | 2.2691 | 39.69 | 2 | 68.0 | 2.1 | 58.2 | 44.4 |
| 0 2 −5 | 2.2677 | 39.72 | 2 | 79.7 | 2.9 | 57.2 | 42.7 |
| 0 2 5 | 2.2625 | 39.81 | 2 | 76.1 | 2.7 | 59.1 | 45.4 |
| 2 0 −4 | 2.2470 | 40.10 | 2 | 55.9 | 1.4 | 50.3 | 32.6 |
| 1 −2 4 | 2.2430 | 40.17 | 2 | 30.7 | 0.4 | 32.3 | 13.4 |
| 1 2 −5 | 2.2362 | 40.30 | 2 | 48.7 | 1.1 | 53.1 | 35.9 |
| −1 2 5 | 2.2342 | 40.34 | 2 | 49.0 | 1.1 | 50.6 | 32.6 |
| 0 4 −3 | 2.2341 | 40.34 | 2 | 40.8 | 0.7 | 35.5 | 16.1 |
| 2 −2 1 | 2.2323 | 40.37 | 2 | 91.9 | 3.8 | 68.8 | 60.2 |
| 0 4 3 | 2.2282 | 40.45 | 2 | 43.5 | 0.8 | 36.0 | 16.4 |
| 2 2 1 | 2.2255 | 40.50 | 2 | 93.7 | 3.9 | 70.2 | 62.3 |
| −2 1 4 | 2.1982 | 41.03 | 2 | 74.2 | 2.4 | 47.2 | 27.5 |
| 2 1 −4 | 2.1973 | 41.04 | 2 | 75.7 | 2.5 | 47.1 | 27.4 |
| 1 4 −3 | 2.1385 | 42.23 | 2 | 86.2 | 3.0 | 57.7 | 39.1 |
| −1 4 3 | 2.1384 | 42.23 | 2 | 90.4 | 3.3 | 60.4 | 42.7 |
| −2 3 1 | 2.1299 | 42.40 | 2 | 160.7 | 10.3 | 78.4 | 71.6 |
| 2 3 −1 | 2.1236 | 42.54 | 2 | 160.1 | 10.2 | 77.0 | 68.6 |
| 2 −3 0 | 2.1012 | 43.01 | 2 | 95.0 | 3.5 | 55.2 | 34.6 |
| 1 0 5 | 2.0990 | 43.06 | 2 | 79.2 | 2.4 | 36.4 | 15.0 |
| 2 3 0 | 2.0940 | 43.17 | 2 | 100.9 | 3.9 | 59.7 | 40.2 |
| 0 0 6 | 2.0899 | 43.26 | 2 | 129.3 | 6.4 | 43.8 | 21.6 |
| 2 −2 2 | 2.0752 | 43.58 | 2 | 96.9 | 3.5 | 61.9 | 42.5 |
| 2 2 2 | 2.0689 | 43.72 | 2 | 92.6 | 3.2 | 59.8 | 39.4 |
| −2 2 4 | 2.0682 | 43.73 | 2 | 192.4 | 13.8 | 61.5 | 41.7 |
| 2 2 −4 | 2.0667 | 43.77 | 2 | 189.7 | 13.4 | 60.1 | 39.8 |
| 1 −1 5 | 2.0602 | 43.91 | 2 | 149.8 | 8.3 | 50.2 | 27.6 |
| 1 1 5 | 2.0571 | 43.98 | 2 | 150.2 | 8.3 | 51.9 | 29.4 |
| 1 1 −6 | 2.0551 | 44.03 | 2 | 133.5 | 6.5 | 77.4 | 65.2 |
| −1 1 6 | 2.0539 | 44.05 | 2 | 133.6 | 6.5 | 78.5 | 67.1 |
| 0 1 −6 | 2.0512 | 44.11 | 2 | 63.8 | 1.5 | 43.2 | 20.3 |
| 0 1 6 | 2.0489 | 44.17 | 2 | 65.1 | 1.5 | 43.8 | 20.8 |
| 0 3 −5 | 2.0449 | 44.26 | 2 | 22.7 | 0.2 | 39.7 | 17.0 |
| 0 3 5 | 2.0393 | 44.39 | 2 | 21.0 | 0.2 | 41.4 | 18.4 |
| 2 0 −5 | 2.0297 | 44.61 | 2 | 156.7 | 8.7 | 63.6 | 43.1 |
| 0 5 −2 | 2.0023 | 45.25 | 2 | 71.1 | 1.7 | 42.6 | 18.9 |
| 2 −1 3 | 2.0002 | 45.30 | 2 | 166.6 | 9.5 | 55.6 | 32.1 |
| 0 5 2 | 1.9987 | 45.34 | 2 | 74.1 | 1.9 | 41.5 | 17.9 |
| 2 1 3 | 1.9971 | 45.38 | 2 | 162.6 | 9.1 | 51.9 | 27.9 |
| −1 5 1 | 1.9585 | 46.32 | 2 | 159.4 | 8.3 | 54.7 | 29.9 |
| 1 5 −1 | 1.9552 | 46.40 | 2 | 159.8 | 8.3 | 56.1 | 31.4 |
| 1 −2 5 | 1.9530 | 46.46 | 2 | 186.8 | 11.3 | 89.5 | 79.6 |
| 1 2 5 | 1.9477 | 46.59 | 2 | 184.0 | 10.9 | 87.7 | 76.1 |
| 1 −5 1 | 1.9145 | 47.45 | 2 | 126.3 | 4.9 | 41.2 | 16.3 |
| 1 5 1 | 1.9084 | 47.61 | 2 | 127.2 | 5.0 | 39.0 | 14.5 |
| 2 −2 3 | 1.9018 | 47.79 | 2 | 91.5 | 2.5 | 57.7 | 31.5 |
| 2 2 3 | 1.8964 | 47.93 | 2 | 88.3 | 2.4 | 54.4 | 27.9 |
| −2 3 4 | 1.8946 | 47.98 | 2 | 40.9 | 0.5 | 43.3 | 17.6 |
| 2 3 −4 | 1.8928 | 48.03 | 2 | 41.1 | 0.5 | 43.1 | 17.4 |
| 0 5 −3 | 1.8864 | 48.20 | 2 | 168.3 | 8.5 | 69.0 | 44.4 |
| 0 5 3 | 1.8820 | 48.32 | 2 | 167.8 | 8.4 | 70.4 | 46.1 |
| 1 5 −3 | 1.8273 | 49.86 | 2 | 106.4 | 3.1 | 42.1 | 15.6 |
| −1 5 3 | 1.8273 | 49.87 | 2 | 107.9 | 3.2 | 45.2 | 18.0 |
| 0 4 −5 | 1.8204 | 50.07 | 2 | 84.1 | 1.9 | 45.0 | 17.7 |
| 0 4 5 | 1.8151 | 50.22 | 2 | 84.4 | 1.9 | 45.0 | 17.7 |
| 2 −1 4 | 1.8049 | 50.53 | 2 | 126.1 | 4.3 | 40.3 | 14.0 |
| 2 1 4 | 1.8024 | 50.60 | 2 | 127.9 | 4.4 | 39.4 | 13.3 |
| −2 4 3 | 1.7984 | 50.72 | 2 | 159.0 | 6.7 | 41.1 | 14.5 |
| 2 4 −3 | 1.7954 | 50.81 | 2 | 160.5 | 6.8 | 42.1 | 15.1 |
| 1 −1 6 | 1.7909 | 50.95 | 2 | 157.1 | 6.5 | 49.9 | 21.2 |
| 1 1 6 | 1.7886 | 51.02 | 2 | 157.2 | 6.5 | 48.4 | 19.8 |
| 0 6 0 | 1.7590 | 51.94 | 2 | 46.9 | 0.6 | 49.2 | 20.0 |
| −2 3 5 | 1.7584 | 51.96 | 2 | 91.7 | 2.1 | 39.2 | 12.7 |
| 2 3 −5 | 1.7577 | 51.98 | 2 | 95.6 | 2.3 | 41.4 | 14.1 |
| 3 0 −3 | 1.7398 | 52.56 | 2 | 51.3 | 0.6 | 45.8 | 16.9 |
| 3 −1 0 | 1.7196 | 53.22 | 2 | 112.8 | 3.0 | 50.8 | 20.4 |
| 3 1 0 | 1.7176 | 53.29 | 2 | 115.2 | 3.2 | 53.4 | 22.5 |
| −3 1 3 | 1.7173 | 53.30 | 2 | 122.8 | 3.6 | 42.6 | 14.3 |
| 3 1 −3 | 1.7160 | 53.35 | 2 | 126.1 | 3.8 | 43.4 | 14.8 |
| −3 1 4 | 1.6556 | 55.45 | 2 | 153.9 | 5.1 | 45.6 | 15.4 |
| 3 1 −4 | 1.6546 | 55.49 | 2 | 154.1 | 5.1 | 46.0 | 15.7 |
| 2 0 5 | 1.6480 | 55.73 | 2 | 88.3 | 1.7 | 41.2 | 12.5 |
| 0 6 −3 | 1.6230 | 56.67 | 2 | 45.5 | 0.4 | 41.7 | 12.5 |
| 0 6 3 | 1.6196 | 56.80 | 2 | 41.9 | 0.4 | 41.7 | 12.4 |
| 2 −5 1 | 1.6048 | 57.37 | 2 | 68.7 | 0.9 | 43.3 | 13.2 |
| 2 5 1 | 1.5985 | 57.62 | 2 | 69.2 | 1.0 | 44.3 | 13.7 |
| 3 −3 1 | 1.5175 | 61.01 | 2 | 134.4 | 3.2 | 45.9 | 13.5 |
| 1 −6 3 | 1.5174 | 61.01 | 2 | 129.9 | 3.0 | 43.6 | 12.2 |
| 0 5 −6 | 1.4873 | 62.39 | 2 | 139.5 | 3.2 | 45.8 | 13.0 |
| 0 5 6 | 1.4829 | 62.59 | 2 | 142.7 | 3.4 | 44.5 | 12.2 |
| 1 3 −8 | 1.4531 | 64.03 | 2 | 80.7 | 1.0 | 50.6 | 15.3 |
| −1 3 8 | 1.4511 | 64.13 | 2 | 77.3 | 0.9 | 48.3 | 13.9 |
| 2 4 −7 | 1.3952 | 67.02 | 2 | 77.6 | 0.9 | 55.6 | 17.3 |
| −2 4 7 | 1.3947 | 67.05 | 2 | 76.6 | 0.8 | 54.4 | 16.5 |

### Limits

As a test, six supercells were drawn from the harmonic phonons' own distribution of displacements, with zero-point motion. This is the rms force that the harmonic constants miss in them, as a share of the whole, at the first of 100, 300 and 600 K where it passes 40%. A large share need not shift an element's mean frequency much.

| T (K) | All atoms of S155 | F | V | Sb | Ce |
| --- | --- | --- | --- | --- | --- |
| 300 | 37% | 40% | 33% | 30% | 35% |
| 600 | 50% | 54% | 44% | 40% | 51% |

Texture, absorption, anomalous scattering and diffuse scattering are left out. The peaks' angles have no error bar, since the learned potential's relaxed structure is too far from DFT's for their lines to be compared. The neutron pattern is the nuclei's alone, with no magnetic lines. For these phonons DFT's structure of S155 was relaxed afresh in the learned potential, which changed it by 2.0% in volume and up to 0.36 Å in an atom's place. Only the thermal motion and expansion come from the result, which can differ from the search's structure too. With the force constants interpolated between the supercell's own wave vectors, S155 has imaginary modes down to 0.03i THz, which are left out of any sum that meets them. They may be artefacts of that interpolation. In S155 50% of the rms force at 600 K isn't harmonic, so its values at that temperature and above are rough. For F in S155 40% of the rms force isn't harmonic at 300 K, so that element's motion is rough from there. No separate long-range electric term is added to the phonons, so the splitting of longitudinal from transverse optical modes is missing at Γ and rough near it.

## Local structure and the atoms' vibrations of polymorph S155

The phonons here are calculated in the learned interatomic potential that was used for the structure search.

Total scattering and X-ray absorption fine structure see distances between atoms, blurred by vibration. Neighbours tend to move together, so the blur is less than their separate motions would give. For two atoms joined by the unit vector d, the mean square relative displacement is σ² = d·U₁·d + d·U₂·d − 2⟨(d·u₁)(d·u₂)⟩, where U is an atom's own mean square displacement and the last term is summed over all the phonons with their phases.

### Polymorph S155

The phonons are the learned potential's, from a supercell of 400 atoms and a mesh of 12×6×4 wave vectors. Distances are those of its static structure, with no thermal expansion.

#### Near contacts

Each row is a set of contacts that symmetry makes equal, in the first shell of its two elements. Two elements are listed if their shortest distance is within 1.25 times the larger of their nearest-neighbour distances. A shell ends at the widest gap in their distances that begins within 1.35 times the shortest. σ² is in Å². The last column is the share of the two atoms' separate motion at 300 K that their moving together removes.

| Pair | Length (Å) | In the primitive cell | σ² at 20 K | σ² at 100 K | σ² at 200 K | σ² at 300 K | σ² at 450 K | σ² at 600 K | Correlation |
| --- | --- | --- | --- | --- | --- | --- | --- | --- | --- |
| V–F | 1.669 | 2 | 0.0015 | 0.0015 | 0.0015 | 0.0015 | 0.0017 | 0.0019 | 93% |
| V–F | 1.693 | 2 | 0.0015 | 0.0015 | 0.0016 | 0.0016 | 0.0018 | 0.0021 | 95% |
| V–F | 1.816 | 2 | 0.0021 | 0.0022 | 0.0025 | 0.0029 | 0.0037 | 0.0046 | 90% |
| V–F | 1.833 | 2 | 0.0022 | 0.0023 | 0.0025 | 0.0028 | 0.0036 | 0.0044 | 89% |
| V–F | 1.840 | 2 | 0.0022 | 0.0023 | 0.0025 | 0.0029 | 0.0036 | 0.0045 | 87% |
| V–F | 1.844 | 2 | 0.0022 | 0.0023 | 0.0025 | 0.0028 | 0.0035 | 0.0043 | 84% |
| V–F | 1.877 | 2 | 0.0023 | 0.0024 | 0.0026 | 0.0029 | 0.0037 | 0.0046 | 85% |
| V–F | 1.878 | 2 | 0.0025 | 0.0025 | 0.0028 | 0.0033 | 0.0043 | 0.0054 | 85% |
| V–F | 1.879 | 2 | 0.0024 | 0.0024 | 0.0026 | 0.0030 | 0.0038 | 0.0047 | 84% |
| V–F | 1.902 | 2 | 0.0024 | 0.0025 | 0.0027 | 0.0032 | 0.0040 | 0.0050 | 86% |
| V–F | 1.910 | 2 | 0.0025 | 0.0026 | 0.0029 | 0.0034 | 0.0044 | 0.0055 | 88% |
| V–F | 1.921 | 2 | 0.0026 | 0.0027 | 0.0030 | 0.0036 | 0.0047 | 0.0060 | 84% |
| V–F | 1.929 | 2 | 0.0025 | 0.0025 | 0.0028 | 0.0034 | 0.0043 | 0.0054 | 83% |
| V–F | 1.938 | 2 | 0.0026 | 0.0026 | 0.0030 | 0.0035 | 0.0046 | 0.0057 | 82% |
| V–F | 1.944 | 2 | 0.0026 | 0.0027 | 0.0029 | 0.0035 | 0.0045 | 0.0056 | 80% |
| V–F | 1.975 | 2 | 0.0027 | 0.0028 | 0.0033 | 0.0041 | 0.0054 | 0.0068 | 79% |
| V–F | 1.984 | 2 | 0.0027 | 0.0028 | 0.0032 | 0.0039 | 0.0051 | 0.0065 | 78% |
| V–F | 1.988 | 2 | 0.0027 | 0.0029 | 0.0036 | 0.0044 | 0.0059 | 0.0075 | 83% |
| Sb–F | 1.844 | 2 | 0.0015 | 0.0015 | 0.0015 | 0.0016 | 0.0018 | 0.0021 | 95% |
| Sb–F | 1.849 | 2 | 0.0015 | 0.0015 | 0.0015 | 0.0016 | 0.0019 | 0.0022 | 95% |
| Sb–F | 1.850 | 2 | 0.0015 | 0.0015 | 0.0015 | 0.0016 | 0.0019 | 0.0022 | 97% |
| Sb–F | 1.851 | 2 | 0.0015 | 0.0015 | 0.0015 | 0.0016 | 0.0019 | 0.0022 | 97% |
| Sb–F | 1.964 | 2 | 0.0020 | 0.0020 | 0.0022 | 0.0025 | 0.0032 | 0.0040 | 88% |
| Sb–F | 1.964 | 2 | 0.0020 | 0.0020 | 0.0022 | 0.0026 | 0.0033 | 0.0041 | 88% |
| Ce–F | 1.974 | 2 | 0.0017 | 0.0017 | 0.0018 | 0.0020 | 0.0024 | 0.0029 | 90% |
| Ce–F | 2.215 | 2 | 0.0025 | 0.0027 | 0.0032 | 0.0041 | 0.0055 | 0.0070 | 76% |
| Ce–F | 2.249 | 2 | 0.0026 | 0.0028 | 0.0036 | 0.0046 | 0.0063 | 0.0081 | 78% |
| Ce–F | 2.284 | 2 | 0.0028 | 0.0031 | 0.0040 | 0.0051 | 0.0071 | 0.0092 | 73% |
| Ce–F | 2.322 | 2 | 0.0035 | 0.0039 | 0.0053 | 0.0070 | 0.0099 | 0.0129 | 75% |
| Ce–F | 2.425 | 2 | 0.0040 | 0.0046 | 0.0066 | 0.0090 | 0.0128 | 0.0168 | 60% |
| Ce–F | 2.452 | 2 | 0.0046 | 0.0057 | 0.0086 | 0.0120 | 0.0174 | 0.0228 | 53% |
| Ce–F | 2.452 | 2 | 0.0039 | 0.0058 | 0.0093 | 0.0131 | 0.0191 | 0.0252 | 49% |
| Ce–F | 2.512 | 2 | 0.0054 | 0.0077 | 0.0126 | 0.0179 | 0.0262 | 0.0346 | 27% |

Where a shell is narrow, a measurement sees its thermal σ² and the static variance of its lengths added together. By kind, and split at any gap of over 0.2 Å, these are:

| Pair | Contacts in the primitive cell | Mean length (Å) | Static variance (Å²) | Thermal σ² at 20 K (Å²) | At 300 K | Range of lengths (Å) | Range of σ² at 300 K |
| --- | --- | --- | --- | --- | --- | --- | --- |
| V–F | 36 | 1.879 | 0.0074 | 0.0023 | 0.0032 | 1.669 to 1.988 | 0.0015 to 0.0044 |
| Sb–F | 12 | 1.887 | 0.0030 | 0.0016 | 0.0019 | 1.844 to 1.964 | 0.0016 to 0.0026 |
| Ce–F from 1.97 Å | 2 | 1.974 | 0.0000 | 0.0017 | 0.0020 | 1.974 to 1.974 | 0.0020 to 0.0020 |
| Ce–F from 2.21 Å | 16 | 2.364 | 0.0106 | 0.0037 | 0.0091 | 2.215 to 2.512 | 0.0041 to 0.0179 |

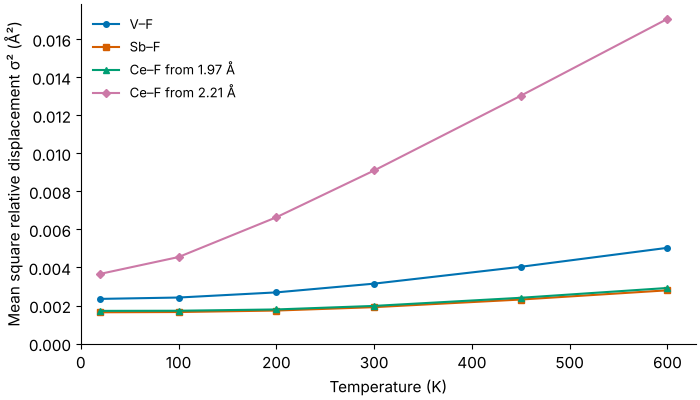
The mean σ² of each kind of near contact in S155. A stiff bond has a small value that rises slowly.

#### Pair distribution

Every pair within 13.5 Å adds a Gaussian of variance σ² at its distance. With ρᵢⱼ(r) the pairs of two elements per Å and per atom, each counted from both of its atoms, ρ the atoms per Å³ and w an element's weight, G(r) = Σ wᵢ·wⱼ·ρᵢⱼ(r)/(⟨w⟩²·r) − 4πr·ρ. Here ρ = 1/14.179. For X-rays w is taken as the atomic number, and for neutrons it is the natural element's scattering length in pymatgen's table. That length is negative for V, whose pairs with the other elements give negative peaks. At 300 K, in 1/Å²:

| r (Å) | X-rays | neutrons |
| --- | --- | --- |
| 1.20 | −1.06 | −1.06 |
| 1.30 | −1.15 | −1.15 |
| 1.40 | −1.24 | −1.24 |
| 1.50 | −1.33 | −1.33 |
| 1.60 | −1.28 | −1.43 |
| 1.70 | −0.60 | −1.58 |
| 1.80 | 2.02 | −0.61 |
| 1.90 | 4.20 | −0.53 |
| 2.00 | 1.64 | −0.92 |
| 2.10 | −1.44 | −1.75 |
| 2.20 | −0.45 | −1.24 |
| 2.30 | 0.08 | −0.71 |
| 2.40 | −0.11 | 0.27 |
| 2.50 | 0.10 | 2.47 |
| 2.60 | 0.27 | 4.99 |
| 2.70 | −0.16 | 4.77 |
| 2.80 | −0.99 | 2.49 |
| 2.90 | −1.63 | 0.59 |
| 3.00 | −1.99 | −0.42 |
| 3.10 | −2.18 | −0.92 |
| 3.20 | −2.27 | −1.20 |
| 3.30 | −2.26 | −1.41 |
| 3.40 | −1.63 | −1.51 |
| 3.50 | 0.01 | −1.32 |
| 3.60 | 0.00 | −1.17 |
| 3.70 | 0.23 | −0.39 |
| 3.80 | 0.43 | −0.09 |
| 3.90 | 0.48 | −0.16 |
| 4.00 | 1.01 | −0.36 |
| 4.10 | 1.89 | −0.64 |
| 4.20 | 0.96 | −0.73 |
| 4.30 | 0.29 | −0.56 |
| 4.40 | 0.14 | −0.30 |
| 4.50 | 0.11 | −0.16 |
| 4.60 | 0.14 | −0.06 |
| 4.70 | 0.15 | 0.08 |
| 4.80 | −0.11 | 0.34 |
| 4.90 | −0.48 | 0.71 |
| 5.00 | −0.67 | 1.06 |
| 5.10 | −0.74 | 1.25 |
| 5.20 | −0.43 | 1.24 |
| 5.30 | 0.37 | 1.06 |
| 5.40 | 1.21 | 0.77 |
| 5.50 | 1.55 | 0.39 |
| 5.60 | 1.17 | −0.08 |
| 5.70 | 0.60 | −0.51 |
| 5.80 | 0.41 | −0.66 |
| 5.90 | 0.48 | −0.52 |
| 6.00 | 0.27 | −0.23 |
| 6.10 | −0.02 | 0.06 |
| 6.20 | 0.03 | 0.18 |
| 6.30 | 0.35 | 0.12 |
| 6.40 | 0.52 | −0.11 |
| 6.50 | 0.51 | −0.45 |
| 6.60 | 0.49 | −0.72 |
| 6.70 | 0.33 | −0.77 |
| 6.80 | −0.12 | −0.63 |
| 6.90 | −0.51 | −0.34 |
| 7.00 | −0.52 | 0.00 |
| 7.10 | −0.39 | 0.23 |
| 7.20 | −0.37 | 0.33 |
| 7.30 | −0.58 | 0.38 |
| 7.40 | −0.68 | 0.50 |
| 7.50 | −0.34 | 0.63 |
| 7.60 | −0.10 | 0.60 |
| 7.70 | −0.24 | 0.42 |
| 7.80 | −0.61 | 0.24 |
| 7.90 | −0.49 | 0.13 |
| 8.00 | −0.35 | 0.03 |

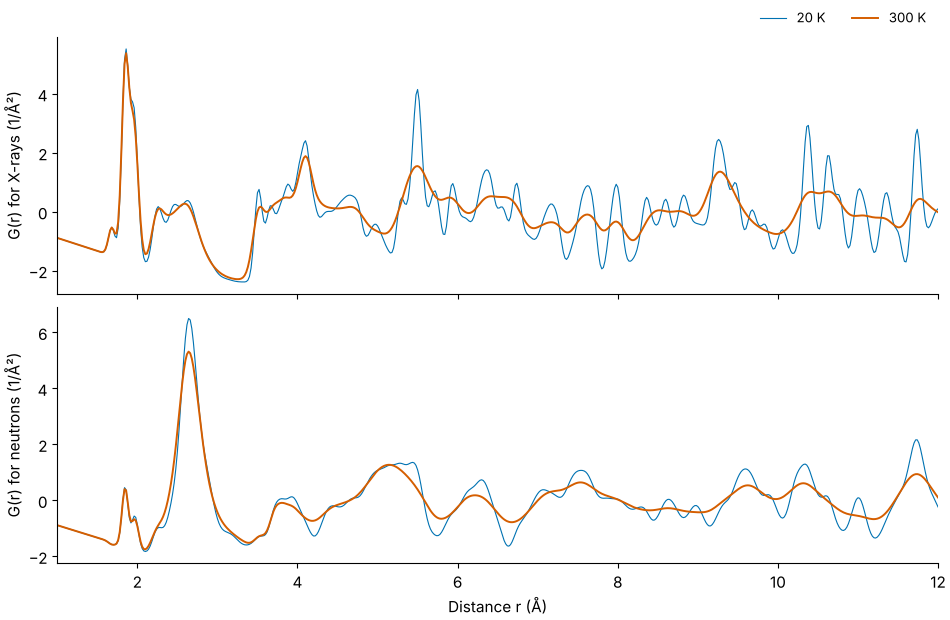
The reduced pair distribution function of S155 at 20 and 300 K, weighted for X-rays and for neutrons. The peaks' widths come from harmonic vibration alone, with no instrument's blur.

#### Kinetic energies and isotopes

An atom's kinetic energy K is half of its share of every mode's energy, and its mean force constant is its mass times its mean square angular frequency. K exceeds the classical 3kT/2 by an amount that, when hot, goes as the force constant over the mass, so among one element's sites the stiffest draws the heavy isotopes most. Modes too soft to count elsewhere are given their classical energy here. For a nominal isotope one unit heavier than the element's mean mass m, whether or not it has one, ln β = (K/kT − 3/2)/(m + 1), to first order in the mass. For the first site below at 300 K that is (49.782/25.852 − 1.5)/(19.00 + 1) = 21.29×10⁻³. Between two phases at equilibrium the difference of their 1000 ln β is the vibrational part of the fractionation, per thousand. In the heaviest elements the nucleus's size matters more.

| Element | Atoms | Nearest neighbour (Å) | K at 20 K (meV) | K at 300 K | K at 600 K | Force constant (N/m) | 1000 ln β at 300 K | At 600 K |
| --- | --- | --- | --- | --- | --- | --- | --- | --- |
| F | 2 | 1.850 | 30.825 | 49.782 | 83.612 | 189 | 21.29 | 5.86 |
| F | 2 | 1.849 | 30.354 | 49.713 | 83.581 | 188 | 21.15 | 5.83 |
| F | 2 | 1.974 | 27.443 | 47.455 | 82.237 | 145 | 16.78 | 4.53 |
| F | 2 | 1.693 | 28.765 | 49.862 | 83.840 | 199 | 21.44 | 6.08 |
| F | 2 | 1.944 | 26.416 | 46.084 | 81.419 | 119 | 14.13 | 3.74 |
| F | 2 | 1.844 | 30.449 | 49.902 | 83.707 | 193 | 21.52 | 5.95 |
| F | 2 | 1.844 | 29.892 | 47.778 | 82.345 | 148 | 17.41 | 4.63 |
| F | 2 | 1.851 | 30.155 | 49.639 | 83.537 | 187 | 21.01 | 5.78 |
| F | 2 | 1.669 | 31.054 | 50.941 | 84.503 | 221 | 23.53 | 6.72 |
| F | 2 | 1.840 | 29.864 | 47.972 | 82.468 | 152 | 17.78 | 4.75 |
| F | 2 | 1.816 | 30.115 | 48.260 | 82.645 | 157 | 18.34 | 4.92 |
| F | 2 | 1.964 | 31.213 | 48.640 | 82.822 | 163 | 19.08 | 5.09 |
| F | 2 | 1.921 | 30.186 | 47.903 | 82.401 | 149 | 17.65 | 4.69 |
| F | 2 | 1.902 | 29.724 | 47.563 | 82.213 | 143 | 16.99 | 4.50 |
| F | 2 | 1.833 | 28.380 | 47.304 | 82.114 | 141 | 16.49 | 4.41 |
| F | 2 | 1.910 | 30.526 | 48.212 | 82.590 | 155 | 18.25 | 4.87 |
| F | 2 | 1.877 | 28.376 | 46.901 | 81.866 | 133 | 15.71 | 4.17 |
| F | 2 | 1.879 | 27.140 | 46.620 | 81.731 | 129 | 15.17 | 4.04 |
| F | 2 | 1.964 | 30.127 | 48.268 | 82.630 | 157 | 18.36 | 4.91 |
| F | 2 | 1.878 | 30.291 | 47.680 | 82.260 | 145 | 17.22 | 4.55 |
| V | 2 | 1.669 | 34.666 | 51.517 | 84.581 | 590 | 9.49 | 2.62 |
| V | 2 | 1.693 | 34.191 | 51.178 | 84.374 | 572 | 9.23 | 2.54 |
| V | 2 | 1.877 | 31.435 | 48.385 | 82.646 | 420 | 7.15 | 1.90 |
| Sb | 2 | 1.844 | 23.151 | 46.530 | 81.821 | 855 | 2.44 | 0.67 |
| Ce | 2 | 1.974 | 15.576 | 41.876 | 79.180 | 367 | 0.85 | 0.22 |

### Limits

As a test, six supercells were drawn from the harmonic phonons' own distribution of displacements, with zero-point motion. This is the rms force that the harmonic constants miss in them, as a share of the whole, at the first of 100, 300 and 600 K where it passes 40%. A large share need not shift an element's mean frequency much.

| T (K) | All atoms of S155 | F | V | Sb | Ce |
| --- | --- | --- | --- | --- | --- |
| 300 | 37% | 40% | 33% | 30% | 35% |
| 600 | 50% | 54% | 44% | 40% | 51% |

The motion is harmonic, so the peaks are symmetric. These values have no error bar of their own. For these phonons DFT's structure of S155 was relaxed afresh in the learned potential, which changed it by 2.0% in volume and up to 0.36 Å in an atom's place. The phonons are those of the result, which can differ from the search's structure too. With the force constants interpolated between the supercell's own wave vectors, S155 has imaginary modes down to 0.03i THz, which are left out of any sum that meets them. They may be artefacts of that interpolation. The potential has no spins, so magnetic order, its heat capacity and its coupling to the lattice are left out. In S155 50% of the rms force at 600 K isn't harmonic, so its values at that temperature and above are rough. For F in S155 40% of the rms force isn't harmonic at 300 K, so that element's motion is rough from there. No separate long-range electric term is added to the phonons, so the splitting of longitudinal from transverse optical modes is missing at Γ and rough near it.
